# Simulated properties of Ge2Bi3Sb3F32, polymorph S7

The nominal charges in Ge2Bi3Sb3F32 are Ge +4, Bi +3, Sb +5 and F -1. A structure search gave the polymorphs and their orderings their names. “The learned potential” is the interatomic potential of that search. These logs supplement a report on the compound, whose other calculations supply the inputs that aren't derived here.

S7, an ordered state, as relaxed in r²SCAN+rVV10 with no U, in fractional coordinates:
P1; a 8.404, b 8.503, c 9.518, α 64.4, β 69.9, γ 87.2
Ge 0.607 0.385 0.316
Ge 0.905 0.291 0.990
Bi 0.289 0.284 0.129
Bi 0.648 0.916 0.138
Bi 0.467 0.107 0.732
Sb 0.551 0.637 0.681
Sb 0.135 0.766 0.215
Sb 0.000 0.067 0.645
F 0.388 0.216 0.918
F 0.028 0.643 0.443
F 0.098 0.176 0.404
F 0.045 0.857 0.634
F 0.933 0.494 0.826
F 0.742 0.204 0.941
F 0.169 0.563 0.176
F 0.130 0.990 0.220
F 0.979 0.291 0.632
F 0.827 0.084 0.181
F 0.567 0.943 0.932
F 0.240 0.896 0.975
F 0.571 0.758 0.451
F 0.071 0.193 0.900
F 0.921 0.779 0.187
F 0.351 0.758 0.240
F 0.778 0.068 0.627
F 0.224 0.085 0.655
F 0.715 0.369 0.117
F 0.572 0.149 0.439
F 0.760 0.748 0.634
F 0.471 0.396 0.505
F 0.649 0.440 0.661
F 0.508 0.522 0.920
F 0.413 0.372 0.273
F 0.448 0.075 0.215
F 0.795 0.398 0.350
F 0.452 0.834 0.719
F 0.632 0.618 0.188
F 0.327 0.546 0.740
F 0.034 0.353 0.081
F 0.900 0.941 0.883
Ge has 6 F at 1.71–1.93 Å; Bi has 7 to 9 F at 2.21–2.62 Å (uncounted ones from 2.69); Sb has 6 F at 1.85–1.95 Å.
By those neighbours, the Ge polyhedra share corners with one another and form isolated groups; the Bi polyhedra share corners with one another and form isolated groups; no two Sb share an anion. All the bonds between cations and anions together form a three-dimensional network.

A calculation below may use another cell or other axes, or relax the structure again.

## Thermal expansion and heat capacity of polymorph S7

The phonons here are calculated in the learned interatomic potential that was used for the structure search.

A harmonic crystal doesn't expand. A real one does because its frequencies change with strain, so that straining it can lower the phonons' free energy at the cost of some elastic energy. Two routes are taken. The first expands to first order about the static structure, which gives every direction. The second finds the least of the free energy over several volumes, which also gives the bulk modulus against temperature, but it keeps the static shape of the cell at each volume. Neither includes the change of frequency that the phonons' own amplitudes bring.

### Polymorph S7

The structure (P1, 40 atoms) was taken from DFT and relaxed again in the learned potential, since phonons need a structure at rest in the forces that are used. Its volume went from 14.308 to 14.389 Å³ per atom, a change of 0.6%, and the furthest that an atom moved within the cell was 0.121 Å. The conventional cell is then a = 8.449, b = 8.504 and c = 9.523 Å, with α = 64.4°, β = 69.9° and γ = 87.3°.

The force constants come from moving each of the 40 atoms of the primitive cell by ±0.02 Å along three axes, in a supercell of 2840 atoms whose shortest repeat is 36.6 Å. On a mesh of 8×8×8 wave vectors, which avoids Γ, the frequencies reach 23.33 THz and average 9.02 THz. As interpolated, the lowest is imaginary, at 0.14i THz, and the 0.01% of the modes that are imaginary or under 0.1 THz are left out of every sum.

The softest interpolated modes were calculated again in supercells that hold their wave vectors, which are given in the conventional cell's reciprocal axes.

| q | Atoms in the supercell | Lowest mode as interpolated (THz) | Calculated directly (THz) |
| --- | --- | --- | --- |
| (−1/16, 1/16, 1/16) | 640 | 0.14i | 0.20 |
| (0, 0, 1/8) | 320 | 0.08i | 0.23 |

The mesh's modes are spread as follows, per atom of the crystal. Each mode is divided among the elements by their shares of its kinetic energy.

| Frequency (THz) | All | F | Ge | Sb | Bi |
| --- | --- | --- | --- | --- | --- |
| 0.00 to 0.78 | 0.0315 | 0.0121 | 0.0022 | 0.0060 | 0.0113 |
| 0.78 to 1.56 | 0.1437 | 0.0630 | 0.0094 | 0.0282 | 0.0431 |
| 1.56 to 2.33 | 0.1906 | 0.1055 | 0.0106 | 0.0346 | 0.0398 |
| 2.33 to 3.11 | 0.2323 | 0.1553 | 0.0098 | 0.0260 | 0.0411 |
| 3.11 to 3.89 | 0.1828 | 0.1283 | 0.0084 | 0.0135 | 0.0327 |
| 3.89 to 4.67 | 0.1187 | 0.0797 | 0.0087 | 0.0045 | 0.0258 |
| 4.67 to 5.44 | 0.1407 | 0.1217 | 0.0068 | 0.0030 | 0.0093 |
| 5.44 to 6.22 | 0.1752 | 0.1598 | 0.0057 | 0.0035 | 0.0063 |
| 6.22 to 7.00 | 0.1527 | 0.1420 | 0.0025 | 0.0030 | 0.0053 |
| 7.00 to 7.78 | 0.0996 | 0.0907 | 0.0037 | 0.0039 | 0.0013 |
| 7.78 to 8.55 | 0.1743 | 0.1507 | 0.0049 | 0.0176 | 0.0011 |
| 8.55 to 9.33 | 0.2553 | 0.2200 | 0.0071 | 0.0256 | 0.0025 |
| 9.33 to 10.11 | 0.1396 | 0.1229 | 0.0074 | 0.0078 | 0.0014 |
| 10.11 to 10.89 | 0.0877 | 0.0771 | 0.0088 | 0.0008 | 0.0010 |
| 10.89 to 11.66 | 0.0617 | 0.0490 | 0.0119 | 0.0001 | 0.0006 |
| 11.66 to 12.44 | 0.0554 | 0.0493 | 0.0054 | 0.0001 | 0.0006 |
| 12.44 to 13.22 | 0.0329 | 0.0314 | 0.0011 | 0.0002 | 0.0003 |
| 13.22 to 14.00 | 0.0250 | 0.0239 | 0.0006 | 0.0001 | 0.0004 |
| 14.00 to 14.77 | 0.0264 | 0.0257 | 0.0005 | 0.0001 | 0.0001 |
| 14.77 to 15.55 | 0.0720 | 0.0702 | 0.0004 | 0.0012 | 0.0002 |
| 15.55 to 16.33 | 0.0403 | 0.0373 | 0.0021 | 0.0008 | 0.0001 |
| 16.33 to 17.11 | 0.0677 | 0.0613 | 0.0042 | 0.0021 | 0.0001 |
| 17.11 to 17.89 | 0.0542 | 0.0485 | 0.0023 | 0.0034 | 0.0001 |
| 17.89 to 18.66 | 0.0853 | 0.0727 | 0.0046 | 0.0079 | 0.0001 |
| 18.66 to 19.44 | 0.0628 | 0.0545 | 0.0035 | 0.0047 | 0.0001 |
| 19.44 to 20.22 | 0.0701 | 0.0609 | 0.0017 | 0.0074 | 0.0001 |
| 20.22 to 21.00 | 0.0887 | 0.0810 | 0.0038 | 0.0038 | 0.0001 |
| 21.00 to 21.77 | 0.0326 | 0.0261 | 0.0061 | 0.0004 | 0.0000 |
| 21.77 to 22.55 | 0.0444 | 0.0364 | 0.0003 | 0.0078 | 0.0000 |
| 22.55 to 23.33 | 0.0556 | 0.0431 | 0.0056 | 0.0069 | 0.0000 |

#### Heat capacity and entropy

With x = hν/kT, a mode adds k·x²eˣ/(eˣ − 1)² to the heat capacity, k[x/(eˣ − 1) − ln(1 − e⁻ˣ)] to the entropy, and hν/2 + kT ln(1 − e⁻ˣ) to the free energy. These are averaged over the mesh, and given per atom. The mean square frequency is 119.97 THz², which corresponds to a Debye temperature of (h/k)·√(5⟨ν²⟩/3) = 679 K.

| T (K) | Free energy (meV) | Energy (meV) | Entropy (k) | Cv (k) | Cv (J/(g K)) |
| --- | --- | --- | --- | --- | --- |
| 0 | 55.94 | 55.94 | 0.0000 | 0.0000 | 0.0000 |
| 30 | 55.81 | 56.23 | 0.1644 | 0.3159 | 0.0602 |
| 40 | 55.62 | 56.57 | 0.2768 | 0.4723 | 0.0900 |
| 50 | 55.33 | 57.04 | 0.3984 | 0.6217 | 0.1185 |
| 75 | 54.13 | 58.76 | 0.7170 | 0.9661 | 0.1841 |
| 100 | 52.24 | 61.17 | 1.0370 | 1.2649 | 0.2410 |
| 125 | 49.67 | 64.18 | 1.3471 | 1.5158 | 0.2888 |
| 150 | 46.44 | 67.67 | 1.6425 | 1.7253 | 0.3287 |
| 200 | 38.17 | 75.84 | 2.1858 | 2.0481 | 0.3902 |
| 250 | 27.69 | 85.19 | 2.6688 | 2.2764 | 0.4338 |
| 300 | 15.25 | 95.37 | 3.0990 | 2.4391 | 0.4648 |
| 350 | 1.05 | 106.14 | 3.4843 | 2.5564 | 0.4871 |
| 400 | −14.72 | 117.35 | 3.8316 | 2.6425 | 0.5035 |
| 450 | −31.92 | 128.88 | 4.1467 | 2.7069 | 0.5158 |
| 500 | −50.42 | 140.65 | 4.4346 | 2.7560 | 0.5251 |
| 600 | −90.88 | 164.72 | 4.9435 | 2.8241 | 0.5381 |
| 700 | −135.42 | 189.26 | 5.3824 | 2.8677 | 0.5464 |
| 800 | −183.49 | 214.10 | 5.7673 | 2.8971 | 0.5520 |
| 900 | −234.69 | 239.16 | 6.1098 | 2.9177 | 0.5560 |
| 1000 | −288.69 | 264.37 | 6.4181 | 2.9328 | 0.5588 |

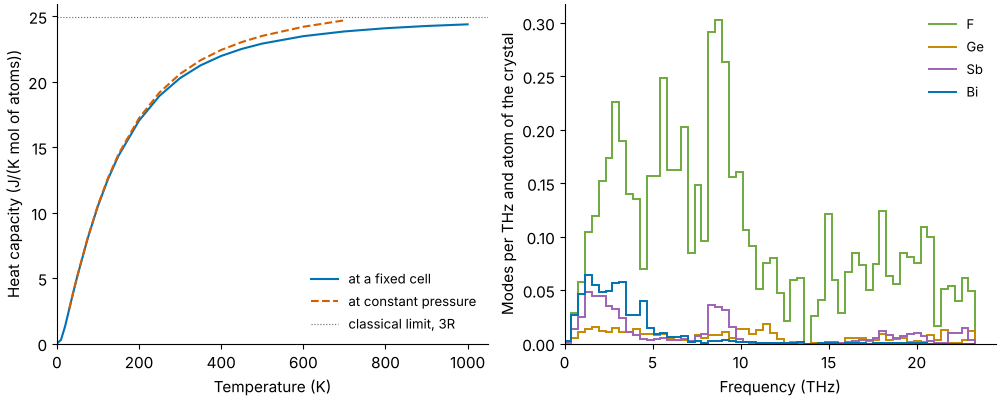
The lattice's heat capacity in S7 (left), and the density of the phonons from which it comes, divided among the elements by their shares of each mode's kinetic energy (right). The curve at constant pressure ends before the strain from warming passes 1.7% in the mean or 3% in one direction.

#### Stiffness

The cell was strained by ±0.6% in each of the six Voigt directions, with shears as engineering strains, and its atoms were relaxed each time. x, y and z are the Cartesian axes in which the conventional cell's unit vectors are a = (1.000, 0.000, 0.000), b = (0.047, 0.999, 0.000), c = (0.343, 0.416, 0.842). Stresses are in GPa, and positive in tension.

| Strain | xx | yy | zz | yz | xz | xy | Energy (meV/atom) | Largest shift (Å) |
| --- | --- | --- | --- | --- | --- | --- | --- | --- |
| +xx | 0.263 | 0.103 | 0.067 | −0.006 | 0.017 | 0.011 | 0.073 | 0.034 |
| −xx | −0.305 | −0.107 | −0.071 | 0.005 | −0.017 | −0.012 | 0.081 | 0.032 |
| +yy | 0.108 | 0.296 | 0.176 | 0.003 | 0.013 | 0.018 | 0.083 | 0.033 |
| −yy | −0.106 | −0.354 | −0.173 | 0.003 | −0.008 | −0.017 | 0.093 | 0.028 |
| +zz | 0.067 | 0.166 | 0.364 | 0.036 | −0.003 | 0.006 | 0.099 | 0.039 |
| −zz | −0.069 | −0.179 | −0.370 | −0.037 | −0.002 | −0.008 | 0.100 | 0.046 |
| +yz | −0.005 | −0.003 | 0.036 | 0.081 | −0.006 | 0.003 | 0.023 | 0.018 |
| −yz | 0.005 | 0.000 | −0.037 | −0.080 | 0.006 | −0.004 | 0.023 | 0.019 |
| +xz | 0.016 | 0.008 | −0.001 | −0.005 | 0.073 | −0.003 | 0.021 | 0.018 |
| −xz | −0.018 | −0.010 | 0.000 | 0.006 | −0.073 | 0.003 | 0.021 | 0.018 |
| +xy | 0.011 | 0.016 | 0.007 | 0.004 | −0.003 | 0.083 | 0.024 | 0.016 |
| −xy | −0.012 | −0.019 | −0.007 | −0.003 | 0.003 | −0.083 | 0.024 | 0.016 |

Each column of the stiffness is the difference between two such stresses over 0.012. So C₁₁ = (0.263 − (−0.305))/0.012 = 47.4 GPa. Making the matrix symmetric and giving it the relaxed structure's symmetry changes no entry by more than 0.2 GPa.

| C (GPa) | xx | yy | zz | yz | xz | xy |
| --- | --- | --- | --- | --- | --- | --- |
| xx | 47.4 | 17.7 | 11.5 | −0.9 | 2.8 | 1.9 |
| yy | 17.7 | 54.1 | 28.9 | −0.1 | 1.6 | 2.9 |
| zz | 11.5 | 28.9 | 61.2 | 6.1 | −0.1 | 1.2 |
| yz | −0.9 | −0.1 | 6.1 | 13.4 | −1.0 | 0.6 |
| xz | 2.8 | 1.6 | −0.1 | −1.0 | 12.2 | −0.5 |
| xy | 1.9 | 2.9 | 1.2 | 0.6 | −0.5 | 13.8 |

Its least eigenvalue is 11.3 GPa, so it resists every strain. Its inverse is the compliance S, and one over the sum of S's upper left nine entries is the static bulk modulus under even pressure, 29.2 GPa.

#### Grüneisen parameters

The force constants were calculated again in each of the twelve strained cells. A mode with eigenvector e and angular frequency ω then has γᵢ = −⟨e|∂D/∂εᵢ|e⟩/(2ω²) = −∂ln ω/∂εᵢ, where D is the dynamical matrix, and its volume parameter is the mean of γ along x, y and z. The optical modes at Γ are these. Modes within 0.005 THz share their mean. No separate long-range electric term is added to the phonons, so the splitting of longitudinal from transverse optical modes is missing at Γ and rough near it.

| Mode | THz | Mostly | γ xx | γ yy | γ zz | γ volume |
| --- | --- | --- | --- | --- | --- | --- |
| 4 | 1.21 | F 53% | −2.38 | 5.79 | −4.60 | −0.40 |
| 5 | 1.24 | Bi 55% | 5.20 | 1.79 | −0.52 | 2.16 |
| 6 | 1.41 | F 64% | 0.96 | 1.72 | −2.84 | −0.05 |
| 7 | 1.51 | F 40% | −0.44 | 3.67 | −1.68 | 0.52 |
| 8 | 1.61 | F 58% | 3.54 | 2.52 | 1.13 | 2.40 |
| 9 | 1.65 | F 38% | 1.78 | 1.00 | 0.47 | 1.08 |
| 10 | 1.87 | F 42% | 2.01 | 1.06 | 2.31 | 1.79 |
| 11 | 1.97 | F 69% | 1.23 | 0.85 | 3.47 | 1.85 |
| 12 | 1.99 | F 63% | 2.37 | 1.22 | 0.61 | 1.40 |
| 13 | 2.14 | F 66% | 2.61 | 2.08 | 1.53 | 2.07 |
| 14 | 2.15 | F 54% | 2.16 | 1.13 | 1.20 | 1.50 |
| 15 | 2.34 | F 48% | 0.78 | 2.26 | 1.79 | 1.61 |
| 16 | 2.41 | F 65% | 1.42 | 1.26 | 1.00 | 1.23 |
| 17 | 2.47 | F 62% | 2.43 | 0.68 | 2.96 | 2.02 |
| 18 | 2.56 | F 65% | 2.14 | 2.05 | 2.17 | 2.12 |
| 19 | 2.68 | F 67% | 0.36 | 1.26 | 0.59 | 0.74 |
| 20 | 2.73 | F 73% | 1.83 | 0.86 | 1.23 | 1.31 |
| 21 | 2.80 | F 68% | 0.31 | 1.68 | 1.83 | 1.28 |
| 22 | 2.91 | F 54% | 0.87 | 0.69 | 1.56 | 1.04 |
| 23 | 2.93 | F 77% | 0.40 | 0.89 | 1.48 | 0.92 |
| 24 | 3.08 | F 69% | 1.19 | 0.38 | 1.51 | 1.03 |
| 25 | 3.17 | F 66% | 0.59 | 1.32 | 2.42 | 1.44 |
| 26 | 3.19 | F 74% | 1.56 | 1.80 | 0.75 | 1.37 |
| 27 | 3.34 | F 61% | 1.05 | 1.31 | 1.11 | 1.16 |
| 28 | 3.42 | F 74% | 0.18 | 2.38 | 1.86 | 1.47 |
| 29 | 3.52 | F 75% | 0.29 | 2.27 | 2.07 | 1.54 |
| 30 | 3.62 | F 65% | 0.92 | 1.71 | 0.96 | 1.19 |
| 31 | 3.66 | F 84% | −0.04 | 0.87 | 0.15 | 0.33 |
| 32 | 3.76 | F 84% | 0.58 | 0.77 | 0.03 | 0.46 |
| 33 | 4.03 | F 79% | 1.58 | 0.96 | 0.36 | 0.97 |
| 34 | 4.16 | F 58% | 0.70 | 0.88 | 0.44 | 0.67 |
| 35 | 4.27 | F 49% | 0.57 | 2.44 | 0.28 | 1.10 |
| 36 | 4.30 | F 66% | 0.84 | 0.98 | 1.02 | 0.95 |
| 37 | 4.74 | F 84% | 0.36 | 0.51 | 0.16 | 0.35 |
| 38 | 4.85 | F 75% | 0.38 | 0.56 | −0.17 | 0.25 |
| 39 | 5.00 | F 93% | −0.42 | 0.65 | 0.11 | 0.11 |
| 40 | 5.20 | F 90% | 0.11 | 0.04 | −0.15 | 0.00 |
| 41 | 5.32 | F 91% | 0.32 | 0.34 | −0.33 | 0.11 |
| 42 | 5.42 | F 90% | 0.49 | 1.14 | −0.13 | 0.50 |
| 43 | 5.47 | F 92% | 0.36 | 0.34 | 0.64 | 0.45 |
| 44 | 5.59 | F 91% | 0.59 | 0.83 | 0.90 | 0.77 |
| 45 | 5.68 | F 95% | 0.63 | 0.58 | 1.13 | 0.78 |
| 46 | 5.84 | F 93% | 0.24 | 0.39 | 0.31 | 0.31 |
| 47 | 5.87 | F 95% | 0.69 | 0.87 | 0.44 | 0.67 |
| 48 | 6.08 | F 93% | 0.07 | 0.35 | 0.06 | 0.16 |
| 49 | 6.14 | F 87% | 0.16 | 0.38 | −0.05 | 0.16 |
| 50 | 6.30 | F 94% | 0.57 | 0.37 | 0.31 | 0.42 |
| 51 | 6.51 | F 89% | 1.17 | 0.72 | 0.51 | 0.80 |
| 52 | 6.52 | F 95% | 0.30 | 0.59 | 0.65 | 0.51 |
| 53 | 6.67 | F 98% | 0.81 | 0.48 | 0.37 | 0.55 |
| 54 | 6.79 | F 96% | 0.61 | 0.51 | 0.29 | 0.47 |
| 55 | 6.88 | F 94% | 0.41 | 0.47 | 0.42 | 0.44 |
| 56 | 7.10 | F 97% | 0.37 | 0.59 | 0.43 | 0.47 |
| 57 | 7.46 | F 91% | 0.30 | 0.40 | 0.34 | 0.34 |
| 58 | 7.51 | F 93% | 0.71 | 0.45 | 0.80 | 0.65 |
| 59 | 7.68 | F 79% | 0.21 | 0.35 | 0.18 | 0.24 |
| 60 | 7.87 | F 92% | 0.19 | 0.37 | −0.08 | 0.16 |
| 61 | 8.13 | F 82% | 0.18 | 0.34 | 0.33 | 0.28 |
| 62 | 8.16 | F 85% | 0.21 | 0.39 | 0.10 | 0.23 |
| 63 | 8.27 | F 90% | 0.06 | 0.26 | 0.31 | 0.21 |
| 64 | 8.35 | F 77% | 0.03 | 0.24 | −0.11 | 0.05 |
| 65 | 8.41 | F 85% | 0.33 | 0.11 | 0.15 | 0.20 |
| 66 | 8.52 | F 89% | 0.29 | −0.01 | 0.09 | 0.12 |
| 67 | 8.60 | F 87% | 0.22 | 0.22 | 0.31 | 0.25 |
| 68 | 8.65 | F 87% | 0.40 | 0.13 | 0.30 | 0.28 |
| 69 | 8.77 | F 86% | 0.21 | 0.47 | 0.04 | 0.24 |
| 70 | 8.78 | F 86% | 0.24 | 0.29 | 0.26 | 0.26 |
| 71 | 8.84 | F 92% | 0.37 | 0.33 | 0.26 | 0.32 |
| 72 | 8.92 | F 83% | 0.30 | 0.38 | 0.28 | 0.32 |
| 73 | 8.97 | F 88% | 0.36 | 0.32 | 0.49 | 0.39 |
| 74 | 9.10 | F 90% | 0.33 | 0.42 | 0.33 | 0.36 |
| 75 | 9.22 | F 87% | 0.35 | 0.47 | 0.73 | 0.52 |
| 76 | 9.22 | F 81% | 0.25 | 0.32 | 0.18 | 0.25 |
| 77 | 9.39 | F 87% | −0.03 | 0.55 | 0.12 | 0.21 |
| 78 | 9.51 | F 88% | 0.30 | 0.28 | 0.25 | 0.28 |
| 79 | 9.69 | F 84% | 0.29 | 0.25 | 0.00 | 0.18 |
| 80 | 9.82 | F 79% | 0.33 | 0.27 | 0.20 | 0.27 |
| 81 | 9.86 | F 93% | 0.44 | 0.25 | 0.19 | 0.30 |
| 82 | 10.09 | F 88% | 0.31 | 0.23 | 0.41 | 0.32 |
| 83 | 10.28 | F 87% | 0.34 | 1.06 | 0.70 | 0.70 |
| 84 | 10.38 | F 91% | 0.43 | 0.61 | 0.23 | 0.43 |
| 85 | 10.64 | F 89% | 0.49 | 0.78 | 0.86 | 0.71 |
| 86 | 11.04 | F 74% | 0.29 | 0.44 | 0.28 | 0.34 |
| 87 | 11.34 | F 73% | 0.27 | 0.45 | 0.28 | 0.33 |
| 88 | 11.45 | F 93% | 0.16 | 0.63 | 0.68 | 0.49 |
| 89 | 11.92 | F 91% | 0.20 | 0.62 | 0.60 | 0.47 |
| 90 | 12.13 | F 88% | 0.01 | 0.51 | 0.54 | 0.35 |
| 91 | 12.75 | F 97% | 0.10 | 0.24 | 0.22 | 0.19 |
| 92 | 13.24 | F 96% | 0.61 | 0.33 | 0.12 | 0.35 |
| 93 | 14.27 | F 97% | 0.18 | 0.75 | 0.58 | 0.50 |
| 94 | 14.84 | F 98% | 0.20 | 0.68 | 0.38 | 0.42 |
| 95 | 14.92 | F 98% | 0.30 | 0.68 | 1.33 | 0.77 |
| 96 | 15.24 | F 98% | 0.87 | 0.56 | 0.42 | 0.62 |
| 97 | 16.22 | F 90% | 0.50 | 0.61 | 0.53 | 0.55 |
| 98 | 16.47 | F 92% | 0.38 | 0.67 | 0.31 | 0.45 |
| 99 | 16.53 | F 88% | 0.31 | 0.79 | 0.74 | 0.61 |
| 100 | 16.87 | F 90% | 0.35 | 0.50 | 0.54 | 0.47 |
| 101 | 17.31 | F 88% | 0.21 | 0.40 | 0.48 | 0.37 |
| 102 | 17.43 | F 87% | 0.40 | 0.51 | 0.43 | 0.44 |
| 103 | 17.72 | F 88% | −0.11 | 0.25 | 0.34 | 0.16 |
| 104 | 17.98 | F 87% | −0.32 | 0.07 | 0.35 | 0.03 |
| 105 | 18.35 | F 90% | 0.09 | 0.45 | 0.20 | 0.25 |
| 106 | 18.58 | F 83% | 0.40 | −0.06 | 0.42 | 0.25 |
| 107 | 18.82 | F 83% | 0.29 | 0.53 | −0.03 | 0.27 |
| 108 | 19.30 | F 88% | 0.08 | 0.38 | 0.22 | 0.23 |
| 109 | 19.45 | F 84% | 0.35 | 0.23 | 0.44 | 0.34 |
| 110 | 19.52 | F 86% | 0.46 | −0.46 | 0.74 | 0.25 |
| 111 | 19.63 | F 91% | 0.28 | 0.22 | 0.38 | 0.29 |
| 112 | 19.83 | F 86% | −0.11 | 0.37 | −0.02 | 0.08 |
| 113 | 20.32 | F 98% | 0.12 | 0.04 | −0.04 | 0.04 |
| 114 | 20.63 | F 99% | 0.13 | 0.14 | 0.24 | 0.17 |
| 115 | 20.89 | F 83% | −0.13 | 0.24 | −0.15 | −0.01 |
| 116 | 21.54 | F 80% | 0.06 | 0.00 | 0.17 | 0.08 |
| 117 | 21.98 | F 85% | 0.08 | 0.20 | 0.24 | 0.17 |
| 118 | 22.52 | F 79% | 0.09 | 0.20 | 0.01 | 0.10 |
| 119 | 22.69 | F 78% | 0.11 | 0.08 | 0.13 | 0.10 |
| 120 | 23.09 | F 78% | 0.00 | 0.17 | 0.01 | 0.06 |

Over the whole mesh, with the branches numbered by frequency at each wave vector:

| Branch | Range (THz) | Mean γ | Its standard deviation | Heat capacity at 300 K (k) | Mostly |
| --- | --- | --- | --- | --- | --- |
| 1 | 0.14i to 0.88 | −0.01 | 1.71 | 0.984 | F 40% |
| 2 | 0.20 to 1.10 | 1.74 | 1.10 | 0.998 | F 38% |
| 3 | 0.35 to 1.18 | 1.27 | 1.10 | 0.998 | F 42% |
| 4 | 0.97 to 1.30 | 1.17 | 1.11 | 0.997 | F 42% |
| 5 | 1.22 to 1.39 | 1.49 | 0.89 | 0.996 | F 45% |
| 6 | 1.29 to 1.49 | 1.55 | 0.86 | 0.996 | F 45% |
| 7 | 1.43 to 1.60 | 1.69 | 0.68 | 0.995 | F 47% |
| 8 | 1.53 to 1.70 | 1.62 | 0.68 | 0.995 | F 48% |
| 9 | 1.61 to 1.81 | 1.61 | 0.53 | 0.994 | F 49% |
| 10 | 1.72 to 1.95 | 1.42 | 0.50 | 0.993 | F 54% |
| 11 | 1.85 to 2.01 | 1.57 | 0.39 | 0.992 | F 56% |
| 12 | 1.96 to 2.14 | 1.68 | 0.44 | 0.991 | F 58% |
| 13 | 2.05 to 2.21 | 1.72 | 0.32 | 0.991 | F 59% |
| 14 | 2.12 to 2.30 | 1.69 | 0.39 | 0.990 | F 60% |
| 15 | 2.21 to 2.40 | 1.63 | 0.33 | 0.989 | F 60% |
| 16 | 2.34 to 2.47 | 1.53 | 0.32 | 0.988 | F 61% |
| 17 | 2.42 to 2.59 | 1.49 | 0.32 | 0.987 | F 64% |
| 18 | 2.52 to 2.70 | 1.64 | 0.26 | 0.986 | F 65% |
| 19 | 2.63 to 2.76 | 1.58 | 0.27 | 0.985 | F 72% |
| 20 | 2.69 to 2.84 | 1.39 | 0.34 | 0.984 | F 69% |
| 21 | 2.75 to 2.96 | 1.30 | 0.31 | 0.983 | F 69% |
| 22 | 2.86 to 3.01 | 1.14 | 0.30 | 0.982 | F 69% |
| 23 | 2.96 to 3.10 | 1.16 | 0.26 | 0.981 | F 68% |
| 24 | 3.01 to 3.16 | 1.12 | 0.25 | 0.980 | F 67% |
| 25 | 3.07 to 3.26 | 1.07 | 0.27 | 0.979 | F 69% |
| 26 | 3.16 to 3.33 | 0.98 | 0.26 | 0.978 | F 65% |
| 27 | 3.22 to 3.41 | 0.94 | 0.21 | 0.977 | F 68% |
| 28 | 3.28 to 3.50 | 1.06 | 0.25 | 0.975 | F 67% |
| 29 | 3.43 to 3.60 | 1.02 | 0.30 | 0.974 | F 71% |
| 30 | 3.54 to 3.73 | 0.81 | 0.31 | 0.972 | F 71% |
| 31 | 3.67 to 3.85 | 0.92 | 0.21 | 0.971 | F 79% |
| 32 | 3.77 to 4.02 | 0.86 | 0.16 | 0.968 | F 73% |
| 33 | 4.01 to 4.13 | 0.96 | 0.15 | 0.965 | F 78% |
| 34 | 4.09 to 4.26 | 0.89 | 0.12 | 0.963 | F 72% |
| 35 | 4.26 to 4.40 | 0.85 | 0.13 | 0.961 | F 67% |
| 36 | 4.32 to 4.67 | 0.61 | 0.14 | 0.958 | F 48% |
| 37 | 4.75 to 4.91 | 0.21 | 0.15 | 0.952 | F 82% |
| 38 | 4.83 to 4.98 | 0.20 | 0.12 | 0.951 | F 88% |
| 39 | 4.92 to 5.10 | 0.18 | 0.11 | 0.948 | F 84% |
| 40 | 5.09 to 5.26 | 0.17 | 0.12 | 0.945 | F 85% |
| 41 | 5.24 to 5.41 | 0.30 | 0.10 | 0.942 | F 90% |
| 42 | 5.37 to 5.50 | 0.41 | 0.10 | 0.939 | F 91% |
| 43 | 5.46 to 5.62 | 0.47 | 0.15 | 0.937 | F 91% |
| 44 | 5.55 to 5.67 | 0.52 | 0.12 | 0.935 | F 91% |
| 45 | 5.63 to 5.73 | 0.61 | 0.16 | 0.934 | F 90% |
| 46 | 5.71 to 5.91 | 0.51 | 0.11 | 0.931 | F 92% |
| 47 | 5.79 to 5.99 | 0.44 | 0.12 | 0.929 | F 90% |
| 48 | 5.95 to 6.13 | 0.26 | 0.13 | 0.926 | F 91% |
| 49 | 6.13 to 6.28 | 0.34 | 0.09 | 0.922 | F 94% |
| 50 | 6.26 to 6.42 | 0.40 | 0.08 | 0.918 | F 94% |
| 51 | 6.46 to 6.59 | 0.58 | 0.06 | 0.914 | F 91% |
| 52 | 6.53 to 6.68 | 0.64 | 0.11 | 0.912 | F 91% |
| 53 | 6.65 to 6.77 | 0.61 | 0.10 | 0.909 | F 94% |
| 54 | 6.75 to 6.88 | 0.54 | 0.06 | 0.906 | F 94% |
| 55 | 6.90 to 7.07 | 0.39 | 0.07 | 0.902 | F 94% |
| 56 | 7.10 to 7.19 | 0.43 | 0.05 | 0.898 | F 94% |
| 57 | 7.37 to 7.49 | 0.46 | 0.05 | 0.890 | F 92% |
| 58 | 7.42 to 7.61 | 0.58 | 0.06 | 0.887 | F 92% |
| 59 | 7.68 to 7.82 | 0.20 | 0.07 | 0.881 | F 83% |
| 60 | 7.86 to 8.05 | 0.26 | 0.05 | 0.876 | F 88% |
| 61 | 8.13 to 8.24 | 0.18 | 0.05 | 0.869 | F 85% |
| 62 | 8.17 to 8.31 | 0.20 | 0.05 | 0.867 | F 86% |
| 63 | 8.25 to 8.38 | 0.20 | 0.04 | 0.865 | F 86% |
| 64 | 8.35 to 8.47 | 0.16 | 0.05 | 0.862 | F 86% |
| 65 | 8.41 to 8.52 | 0.22 | 0.05 | 0.860 | F 87% |
| 66 | 8.49 to 8.60 | 0.21 | 0.05 | 0.858 | F 88% |
| 67 | 8.56 to 8.68 | 0.23 | 0.05 | 0.855 | F 88% |
| 68 | 8.63 to 8.75 | 0.26 | 0.04 | 0.853 | F 88% |
| 69 | 8.71 to 8.81 | 0.26 | 0.04 | 0.851 | F 87% |
| 70 | 8.78 to 8.90 | 0.28 | 0.04 | 0.849 | F 86% |
| 71 | 8.85 to 8.97 | 0.30 | 0.05 | 0.847 | F 86% |
| 72 | 8.90 to 9.03 | 0.33 | 0.05 | 0.845 | F 87% |
| 73 | 8.97 to 9.11 | 0.33 | 0.06 | 0.842 | F 86% |
| 74 | 9.05 to 9.16 | 0.35 | 0.05 | 0.840 | F 85% |
| 75 | 9.09 to 9.27 | 0.30 | 0.07 | 0.838 | F 84% |
| 76 | 9.21 to 9.39 | 0.29 | 0.06 | 0.835 | F 83% |
| 77 | 9.35 to 9.52 | 0.32 | 0.07 | 0.829 | F 85% |
| 78 | 9.48 to 9.64 | 0.26 | 0.08 | 0.826 | F 87% |
| 79 | 9.68 to 9.75 | 0.26 | 0.03 | 0.821 | F 90% |
| 80 | 9.80 to 9.87 | 0.29 | 0.05 | 0.817 | F 87% |
| 81 | 9.86 to 10.03 | 0.30 | 0.09 | 0.813 | F 91% |
| 82 | 10.04 to 10.25 | 0.30 | 0.10 | 0.808 | F 88% |
| 83 | 10.20 to 10.45 | 0.46 | 0.11 | 0.800 | F 85% |
| 84 | 10.39 to 10.65 | 0.51 | 0.07 | 0.794 | F 89% |
| 85 | 10.65 to 10.84 | 0.63 | 0.07 | 0.787 | F 90% |
| 86 | 11.03 to 11.18 | 0.42 | 0.04 | 0.775 | F 79% |
| 87 | 11.30 to 11.41 | 0.34 | 0.02 | 0.765 | F 75% |
| 88 | 11.47 to 11.89 | 0.45 | 0.06 | 0.754 | F 91% |
| 89 | 11.91 to 12.13 | 0.41 | 0.07 | 0.742 | F 86% |
| 90 | 12.14 to 12.83 | 0.46 | 0.10 | 0.729 | F 92% |
| 91 | 12.76 to 13.12 | 0.19 | 0.08 | 0.706 | F 96% |
| 92 | 13.25 to 13.54 | 0.37 | 0.06 | 0.693 | F 95% |
| 93 | 14.29 to 14.53 | 0.48 | 0.04 | 0.654 | F 98% |
| 94 | 14.76 to 14.90 | 0.46 | 0.06 | 0.639 | F 98% |
| 95 | 14.93 to 15.19 | 0.75 | 0.03 | 0.630 | F 97% |
| 96 | 15.24 to 15.63 | 0.62 | 0.07 | 0.618 | F 97% |
| 97 | 15.56 to 16.29 | 0.49 | 0.10 | 0.596 | F 95% |
| 98 | 16.25 to 16.51 | 0.40 | 0.04 | 0.583 | F 88% |
| 99 | 16.44 to 16.75 | 0.45 | 0.07 | 0.574 | F 93% |
| 100 | 16.80 to 16.96 | 0.49 | 0.04 | 0.564 | F 89% |
| 101 | 17.01 to 17.32 | 0.33 | 0.04 | 0.553 | F 89% |
| 102 | 17.34 to 17.81 | 0.38 | 0.06 | 0.538 | F 92% |
| 103 | 17.72 to 18.07 | 0.27 | 0.12 | 0.526 | F 86% |
| 104 | 17.96 to 18.28 | 0.22 | 0.07 | 0.520 | F 86% |
| 105 | 18.09 to 18.51 | 0.23 | 0.05 | 0.514 | F 85% |
| 106 | 18.42 to 18.81 | 0.25 | 0.05 | 0.503 | F 84% |
| 107 | 18.71 to 19.14 | 0.25 | 0.02 | 0.491 | F 85% |
| 108 | 19.07 to 19.39 | 0.25 | 0.03 | 0.479 | F 87% |
| 109 | 19.40 to 19.57 | 0.26 | 0.03 | 0.472 | F 91% |
| 110 | 19.53 to 20.04 | 0.25 | 0.05 | 0.461 | F 86% |
| 111 | 19.65 to 20.21 | 0.28 | 0.05 | 0.455 | F 86% |
| 112 | 19.89 to 20.34 | 0.12 | 0.09 | 0.445 | F 93% |
| 113 | 20.32 to 20.61 | 0.11 | 0.04 | 0.439 | F 90% |
| 114 | 20.63 to 20.75 | 0.17 | 0.01 | 0.432 | F 96% |
| 115 | 20.89 to 21.14 | 0.01 | 0.02 | 0.422 | F 83% |
| 116 | 21.55 to 21.77 | 0.09 | 0.01 | 0.400 | F 79% |
| 117 | 21.97 to 22.18 | 0.17 | 0.00 | 0.389 | F 84% |
| 118 | 22.46 to 22.65 | 0.10 | 0.00 | 0.374 | F 79% |
| 119 | 22.69 to 22.85 | 0.10 | 0.01 | 0.367 | F 78% |
| 120 | 23.09 to 23.33 | 0.08 | 0.01 | 0.354 | F 77% |

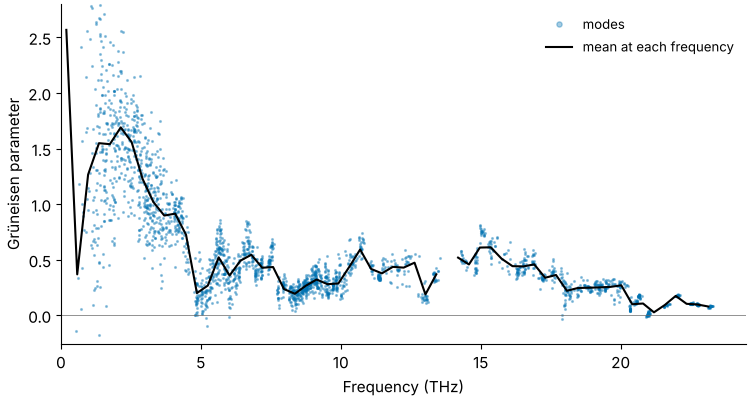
The volume Grüneisen parameters of 2,500 modes of S7 picked at random from the mesh, of which 27 lie outside the plot. A positive one softens as the crystal swells. Modes with a negative one hold 1.3% of the heat capacity at 300 K.

#### Expansion to first order

Warming at a fixed cell builds up a thermal pressure, positive in compression, whose slope with temperature is Σ c·γᵢ/V over the modes, where c is a mode's heat capacity. Letting the cell yield turns that into α = S·Σ c·γ/V. At 300 K, Cv = 2.4391 k per atom and V = 14.389 Å³ per atom, so Cv/V = 2.3404 MPa/K.

| Direction | γ, weighted by heat capacity | Thermal pressure's slope (MPa/K) | α (10⁻⁶/K) |
| --- | --- | --- | --- |
| xx | 0.618 | 1.446 | 17.57 |
| yy | 1.020 | 2.388 | 43.90 |
| zz | 0.390 | 0.913 | −9.20 |
| yz | −0.023 | −0.053 | 0.41 |
| xz | −0.056 | −0.132 | −20.72 |
| xy | 0.068 | 0.159 | −0.22 |

The first three add up to a volume coefficient of 52.3×10⁻⁶/K, and the shears are engineering strains. The tensor's principal values are −12.7, 21.1, 43.9×10⁻⁶/K. Zero-point motion alone swells the static cell by 0.78% in volume. The heat capacity at constant pressure adds T·V·α·C·α, which is 0.0389 k per atom at 300 K.

| T (K) | γ = αBV/Cv | α along a (10⁻⁶/K) | along b | along c | α volume | Volume over the static one (%) | Cp (J/(K mol of atoms)) |
| --- | --- | --- | --- | --- | --- | --- | --- |
| 30 | 1.271 | 2.43 | 23.79 | −8.27 | 13.18 | 0.791 | 2.633 |
| 40 | 1.229 | 5.03 | 27.10 | −7.62 | 19.07 | 0.808 | 3.939 |
| 50 | 1.162 | 7.01 | 29.60 | −6.97 | 23.73 | 0.829 | 5.188 |
| 75 | 1.003 | 10.30 | 33.89 | −5.88 | 31.83 | 0.899 | 8.073 |
| 100 | 0.894 | 12.38 | 36.63 | −5.25 | 37.13 | 0.986 | 10.583 |
| 125 | 0.823 | 13.81 | 38.53 | −4.76 | 40.96 | 1.084 | 12.698 |
| 150 | 0.774 | 14.85 | 39.94 | −4.34 | 43.85 | 1.190 | 14.470 |
| 200 | 0.712 | 16.21 | 41.85 | −3.65 | 47.90 | 1.420 | 17.219 |
| 250 | 0.676 | 17.04 | 43.05 | −3.12 | 50.52 | 1.667 | 19.184 |
| 300 | 0.652 | 17.57 | 43.83 | −2.74 | 52.27 | 1.924 | 20.603 |
| 350 | 0.637 | 17.94 | 44.37 | −2.46 | 53.48 | 2.188 | 21.646 |
| 400 | 0.626 | 18.19 | 44.75 | −2.25 | 54.35 | 2.458 | 22.428 |
| 450 | 0.618 | 18.37 | 45.03 | −2.10 | 54.98 | 2.731 | 23.029 |
| 500 | 0.613 | 18.51 | 45.23 | −1.98 | 55.45 | 3.008 | 23.503 |
| 600 | 0.605 | 18.70 | 45.52 | −1.82 | 56.10 | 3.566 | 24.200 |
| 700 | 0.600 | 18.82 | 45.69 | −1.71 | 56.51 | 4.129 | 24.691 |

Under 30 K the mesh is too coarse for the few modes that count. By 800 K the strain from warming has passed 1.7% in the mean or 3% in one direction, and a theory of first order gives no value.

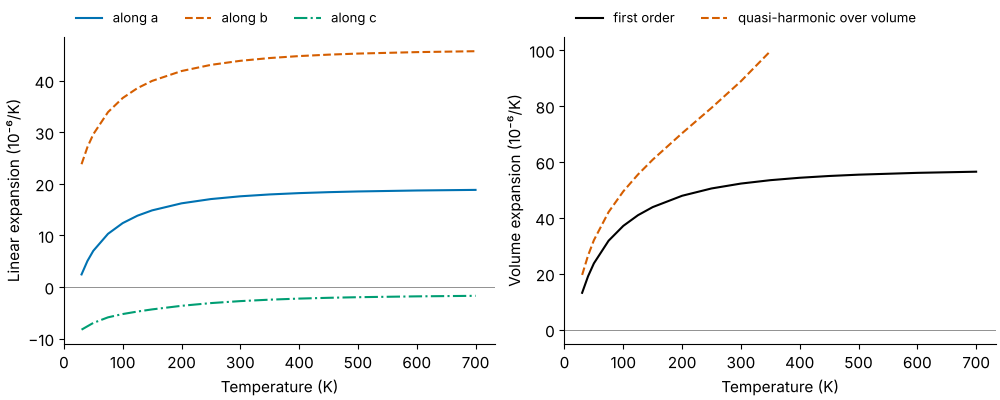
The coefficients of thermal expansion of S7, along the conventional cell's axes to first order (left) and of its volume (right). The first-order curves end before the strain from warming passes 1.7% in the mean or 3% in one direction. The quasi-harmonic curve ends where its least free energy leaves the volumes in the fit, or at 1,000 K.

#### The quasi-harmonic approximation over volume

At each of these volumes the cell's shape and the atoms were relaxed in the static potential, and the phonons were calculated again. Energies are in meV per atom, the static one being measured from the static minimum.

| Change (%) | Volume (Å³/atom) | Static energy | Static pressure (GPa) | Lowest mode (THz) | Mean (THz) | Phonons' free energy at 0 K | 300 K | 600 K | 900 K | In the fit |
| --- | --- | --- | --- | --- | --- | --- | --- | --- | --- | --- |
| −3.5 | 13.885 | 1.76 | 1.166 | 0.12i | 9.143 | 56.72 | 16.98 | −87.71 | −230.02 | yes |
| −2.0 | 14.101 | 0.56 | 0.634 | 0.12i | 9.087 | 56.37 | 16.28 | −88.99 | −231.90 | yes |
| −1.0 | 14.245 | 0.14 | 0.305 | 0.14i | 9.051 | 56.15 | 15.75 | −89.96 | −233.33 | yes |
| 0.0 | 14.389 | 0.00 | 0.000 | 0.14i | 9.017 | 55.94 | 15.25 | −90.88 | −234.69 | yes |
| 1.0 | 14.532 | 0.13 | −0.279 | 0.16i | 8.985 | 55.74 | 14.73 | −91.85 | −236.12 | yes |
| 2.0 | 14.676 | 0.49 | −0.527 | 0.16i | 8.954 | 55.55 | 14.18 | −92.88 | −237.64 | yes |
| 3.5 | 14.892 | 1.41 | −0.816 | 0.18i | 8.912 | 55.29 | 13.30 | −94.56 | −240.14 | yes |
| 5.0 | 15.108 | 2.67 | −1.017 | 0.38i | 8.877 | 55.07 | 12.32 | −96.41 | −242.85 | no |
| 7.0 | 15.396 | 3.59 | −0.710 | 0.25i | 8.903 | 55.23 | 12.21 | −96.80 | −243.52 | no |
| 9.5 | 15.755 | 5.52 | −0.993 | 0.33i | 8.854 | 54.93 | 11.21 | −98.69 | −246.32 | no |

Modes that are imaginary or under 0.1 THz are left out of the sums, and take their entropy with them. So the fit uses the longest run of volumes round the static one in which a real lowest mode keeps a third of its frequency, the share that is left out changes by under 0.05%, the cell relaxed, and the results lie on smooth curves.

The static energy is fitted by a third-order Birch–Murnaghan curve, which gives the calculated pressures within 0.03 GPa, and the phonons' free energy by a parabola, which misses it at 300 K by at most 0.019 meV per atom. Their sum F is least at the equilibrium volume. There B = V·∂²F/∂V², α = (∂s/∂V)/B with s the entropy, and Cp = Cv + T·V·B·α².

| T (K) | Volume (Å³/atom) | B (GPa) | α volume (10⁻⁶/K) | The same to first order | Cp (J/(K mol of atoms)) |
| --- | --- | --- | --- | --- | --- |
| 0 | 14.5029 | 27.8 | 0.0 | 0.0 | 0.000 |
| 50 | 14.5140 | 27.1 | 32.0 | 23.7 | 5.228 |
| 75 | 14.5273 | 26.6 | 42.1 | 31.8 | 8.111 |
| 100 | 14.5442 | 26.0 | 49.5 | 37.1 | 10.621 |
| 125 | 14.5633 | 25.4 | 55.5 | 41.0 | 12.739 |
| 150 | 14.5845 | 24.8 | 60.8 | 43.9 | 14.517 |
| 200 | 14.6323 | 23.5 | 70.3 | 47.9 | 17.285 |
| 250 | 14.6872 | 22.2 | 79.4 | 50.5 | 19.287 |
| 300 | 14.7491 | 20.7 | 88.9 | 52.3 | 20.765 |
| 350 | 14.8186 | 19.2 | 99.6 | 53.5 | 21.897 |

By 400 K the least free energy has left the volumes in the fit, and no value is given.

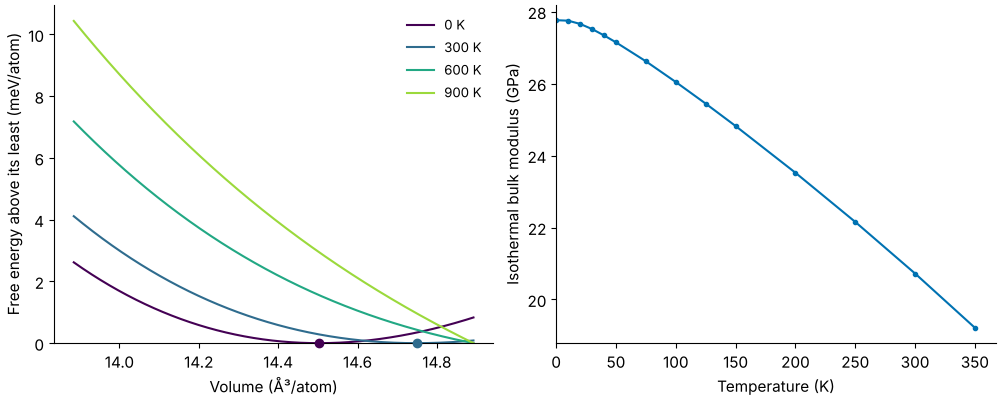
The fitted quasi-harmonic free energy of S7 against volume, each curve measured from its own lowest value, with a dot on each minimum that lies inside the range (left). The bulk modulus is the curvature at the minimum (right).

#### Error bars

The first-order calculation was repeated with a supercell of 1200 atoms, a mesh of 6×6×6 and strains of ±1.0%. Its lowest mode is 0.23i THz. At 300 K the two runs give the following.

| Run | α along a (10⁻⁶/K) | along b | along c | α volume | γ = αBV/Cv | Static B (GPa) | Cp (J/(K mol of atoms)) | Entropy (J/(K mol of atoms)) |
| --- | --- | --- | --- | --- | --- | --- | --- | --- |
| Main | 17.57 | 43.83 | −2.74 | 52.27 | 0.65 | 29.21 | 20.60 | 25.77 |
| Repeated | 20.73 | 31.34 | −0.52 | 51.81 | 0.64 | 29.08 | 20.53 | 25.78 |

The fit over volume was repeated without an outer volume.

| Fit | B (GPa) | α volume (10⁻⁶/K) |
| --- | --- | --- |
| All volumes | 20.72 | 88.88 |
| Without the smallest | 19.87 | 93.23 |

| Value | Source | Arithmetic | Change |
| --- | --- | --- | --- |
| Volume expansion, first order (10⁻⁶/K) | supercell, mesh and strain | 51.81 − 52.27 | −0.46 |
| Volume expansion, first order (10⁻⁶/K) | the two theories | 88.88 − 52.27 | 36.61 |
| Volume expansion, quasi-harmonic over volume (10⁻⁶/K) | the two theories | 52.27 − 88.88 | −36.61 |
| Volume expansion, quasi-harmonic over volume (10⁻⁶/K) | the fit's range | 93.23 − 88.88 | 4.35 |
| Grüneisen parameter, αBV/Cv | supercell, mesh and strain | 0.64 − 0.65 | −0.01 |
| Grüneisen parameter, αBV/Cv | the two theories | 36.61 × 0.0125, which is BV/Cv in 10⁶ K | 0.46 |
| Cp (J/(K mol of atoms)) | supercell, mesh and strain | 20.53 − 20.60 | −0.07 |
| Cp (J/(K mol of atoms)) | the expansion's bar | 2 × 36.61/77.76 × 0.32, which is Cp − Cv; 77.76 is the sum of the principal expansions without their signs | 0.30 |
| Vibrational entropy (J/(K mol of atoms)) | supercell, mesh and strain | 25.78 − 25.77 | 0.01 |
| Static bulk modulus (GPa) | supercell, mesh and strain | 29.08 − 29.21 | −0.13 |
| Bulk modulus, quasi-harmonic over volume (GPa) | the fit's range | 19.87 − 20.72 | −0.85 |

A value's bar is the root of the sum of the squares of its changes, and at least one in the last place that is printed.

### The polymorph's values

| At 300 K | Value | Error bar | The bar covers |
| --- | --- | --- | --- |
| Volume expansion, first order (10⁻⁶/K) | 52.3 | ±36.6 | supercell, mesh and strain; the two theories |
| Volume expansion, quasi-harmonic over volume (10⁻⁶/K) | 88.9 | ±36.9 | the two theories; the fit's range |
| Grüneisen parameter, αBV/Cv | 0.65 | ±0.46 | supercell, mesh and strain; the two theories |
| Cp (J/(K mol of atoms)) | 20.60 | ±0.31 | supercell, mesh and strain; the expansion's bar |
| Vibrational entropy (J/(K mol of atoms)) | 25.77 | ±0.01 | supercell, mesh and strain |
| Static bulk modulus (GPa) | 29.2 | ±0.1 | supercell, mesh and strain |
| Bulk modulus, quasi-harmonic over volume (GPa) | 20.7 | ±0.8 | the fit's range |
| Cp (J/(g K)) | 0.472 | ±0.007 | supercell, mesh and strain; the expansion's bar |
| Debye temperature of the hot limit, from the mean square frequency (K) | 679 | not calculated | nothing |

The linear expansion of S7 at 300 K, to first order and in 10⁻⁶/K, is:

| Run | Along a | Along b | Along c | Least principal value | Middle | Greatest |
| --- | --- | --- | --- | --- | --- | --- |
| Main | 17.6 | 43.8 | −2.7 | −12.7 | 21.1 | 43.9 |
| Repeated with other settings | 20.7 | 31.3 | −0.5 | −5.0 | 24.8 | 32.0 |

As a test, six supercells were drawn from the harmonic phonons' own distribution of displacements, with zero-point motion. This is the rms force that the harmonic constants miss in them, as a share of the whole, at the first of 100, 300 and 600 K where it passes 40%. The test's supercell is smaller than the phonons', and has harmonic constants of its own. A large share need not shift an element's mean frequency much.

| T (K) | All atoms of S7 | F | Ge | Sb | Bi |
| --- | --- | --- | --- | --- | --- |
| 600 | 48% | 51% | 40% | 40% | 52% |

No bar covers anharmonicity beyond the quasi-harmonic level or the functional's error. With the force constants interpolated between the supercell's own wave vectors, S7 has imaginary modes down to 0.14i THz, which are left out of any sum that meets them. At q = (−1/16, 1/16, 1/16) in the conventional cell's reciprocal axes, interpolation gives 0.14i THz, and a supercell that holds that wave vector gives 0.20 THz. So that mode is an artefact of the interpolation. In S7 48% of the rms force at 600 K isn't harmonic, so its values at that temperature and above are rough. No separate long-range electric term is added to the phonons, so the splitting of longitudinal from transverse optical modes is missing at Γ and rough near it. Values above room temperature assume that the phase survives.

The route over volume fits a parabola to the phonons' free energy and entropy. On the same volumes, other polynomials give:

| T (K) | Fit | Volume expansion (10⁻⁶/K) | Bulk modulus (GPa) |
| --- | --- | --- | --- |
| 300 | Parabola, as above | 88.9 | 20.7 |
| 300 | Cubic | 96.2 | 19.5 |
| 300 | Quartic | 112.0 | 16.7 |

So these quasi-harmonic values hang on the fit's order, which no bar covers. The higher orders also follow the noise more, so they don't replace the parabola's.

## Thermal conductivity of the lattice of polymorph S7

The phonons here are calculated in the learned interatomic potential that was used for the structure search.

Phonons carry heat in two ways. Each mode travels as a particle until it is scattered, which gives κ = Σ c·v·v·τ/V from its heat capacity c, group velocity v and lifetime τ. Where branches lie closer together than their widths, heat also passes between them like a wave. That second part, the coherence, comes from the terms of the Green–Kubo formula that join two different branches at one wave vector, each weighted by a Lorentzian of their difference in frequency with the sum of their widths. It is negligible in simple crystals, but its share grows with temperature, and it can dominate in large or soft cells. Both need the modes' widths, and so the cubic part of the energy.

### Polymorph S7

The structure (40 atoms in the primitive cell) is at rest in the potential, and its harmonic constants come from a supercell of 2840 atoms.

#### How anharmonic it is

Six supercells were drawn at each temperature from the harmonic phonons' own distribution of displacements, with zero-point motion and without modes under 0.3 THz. The measure is the rms of the force that the harmonic constants miss, over the rms of the whole force. The test's supercell is smaller than the phonons', and has harmonic constants of its own. Perturbation theory is taken here to be rough where that passes 0.4.

| T (K) | All atoms | F | Ge | Sb | Bi |
| --- | --- | --- | --- | --- | --- |
| 100 | 0.207 | 0.209 | 0.210 | 0.199 | 0.244 |
| 300 | 0.339 | 0.356 | 0.292 | 0.311 | 0.379 |
| 600 | 0.478 | 0.510 | 0.403 | 0.400 | 0.524 |

#### Third-order force constants

Each atom of the primitive cell was moved by ±0.03 Å along each axis, together with each atom within 5.29 Å of it, in a supercell of 160 atoms. That took 64,944 supercells. From the force F on a third atom, Φ = −[F(+,+) − F(+,−) − F(−,+) + F(−,−)]/(4h²), where h is the step. The constants were kept for the 39,958 ordered sets of three atoms, the first in the primitive cell, that all lie within that range of one another. They should not depend on the order of the three, and averaging over the orders changed them by 0.26%. They should also sum to zero over any one atom, since moving the whole crystal costs nothing. The cut-off breaks that rule slightly, and restoring it changed them by 0.87%.

#### Widths

A mode decays into two others, or merges with one, at a rate given by the golden rule, and its width is that rate over 2π. The sum runs over a mesh of 125 wave vectors, of which 63 are distinct, with tetrahedra for the conservation of energy. Natural isotopes add a width that doesn't depend on temperature. Widths here are full widths in THz, and a lifetime is τ = 1/(2π × width). These are the optical modes at Γ. The rule fails for a mode that is wider than its frequency, and overstates the isotopes' width in a flat branch. No separate long-range electric term is added to the phonons, so the splitting of longitudinal from transverse optical modes is missing at Γ and rough near it.

| Mode | THz | Width at 100 K | 300 K | 600 K | From isotopes | Lifetime at 300 K (ps) |
| --- | --- | --- | --- | --- | --- | --- |
| 4 | 1.21 | 0.2845 | 0.8661 | overdamped | 0.0000 | 0.184 |
| 5 | 1.24 | 0.0516 | 0.1688 | 0.3417 | 0.0000 | 0.943 |
| 6 | 1.41 | 0.0709 | 0.2217 | 0.4459 | 0.0000 | 0.718 |
| 7 | 1.51 | 0.1169 | 0.3653 | 0.7345 | 0.0001 | 0.436 |
| 8 | 1.61 | 0.0982 | 0.3063 | 0.6163 | 0.0001 | 0.520 |
| 9 | 1.65 | 0.0471 | 0.1505 | 0.3036 | 0.0000 | 1.06 |
| 10 | 1.87 | 0.0634 | 0.2054 | 0.4156 | 0.0001 | 0.774 |
| 11 | 1.97 | 0.0480 | 0.1608 | 0.3265 | 0.0000 | 0.989 |
| 12 | 1.99 | 0.0552 | 0.1799 | 0.3639 | 0.0000 | 0.885 |
| 13 | 2.14 | 0.1160 | 0.3612 | 0.7265 | 0.0001 | 0.441 |
| 14 | 2.15 | 0.0773 | 0.2448 | 0.4934 | 0.0000 | 0.650 |
| 15 | 2.34 | 0.0742 | 0.2412 | 0.4884 | 0.0000 | 0.660 |
| 16 | 2.41 | 0.0592 | 0.1930 | 0.3909 | 0.0001 | 0.824 |
| 17 | 2.47 | 0.0737 | 0.2382 | 0.4818 | 0.0000 | 0.668 |
| 18 | 2.56 | 0.1088 | 0.3439 | 0.6933 | 0.0000 | 0.463 |
| 19 | 2.68 | 0.0743 | 0.2458 | 0.4988 | 0.0001 | 0.647 |
| 20 | 2.73 | 0.1202 | 0.3774 | 0.7605 | 0.0001 | 0.422 |
| 21 | 2.80 | 0.0821 | 0.2762 | 0.5621 | 0.0001 | 0.576 |
| 22 | 2.91 | 0.1154 | 0.3651 | 0.7380 | 0.0000 | 0.436 |
| 23 | 2.93 | 0.0702 | 0.2331 | 0.4731 | 0.0001 | 0.683 |
| 24 | 3.08 | 0.0559 | 0.1931 | 0.3950 | 0.0003 | 0.823 |
| 25 | 3.17 | 0.1155 | 0.3717 | 0.7531 | 0.0000 | 0.428 |
| 26 | 3.19 | 0.0628 | 0.2099 | 0.4271 | 0.0001 | 0.758 |
| 27 | 3.34 | 0.0692 | 0.2295 | 0.4671 | 0.0001 | 0.693 |
| 28 | 3.42 | 0.0783 | 0.2546 | 0.5163 | 0.0001 | 0.625 |
| 29 | 3.52 | 0.0999 | 0.3239 | 0.6560 | 0.0000 | 0.491 |
| 30 | 3.62 | 0.0786 | 0.2732 | 0.5609 | 0.0001 | 0.582 |
| 31 | 3.66 | 0.0793 | 0.2618 | 0.5328 | 0.0001 | 0.608 |
| 32 | 3.76 | 0.0701 | 0.2466 | 0.5083 | 0.0002 | 0.645 |
| 33 | 4.03 | 0.0695 | 0.2374 | 0.4863 | 0.0001 | 0.670 |
| 34 | 4.16 | 0.0787 | 0.2641 | 0.5405 | 0.0002 | 0.602 |
| 35 | 4.27 | 0.0800 | 0.2632 | 0.5362 | 0.0000 | 0.605 |
| 36 | 4.30 | 0.0898 | 0.2872 | 0.5820 | 0.0003 | 0.554 |
| 37 | 4.74 | 0.0709 | 0.2485 | 0.5132 | 0.0000 | 0.640 |
| 38 | 4.85 | 0.0882 | 0.2926 | 0.5967 | 0.0014 | 0.541 |
| 39 | 5.00 | 0.0922 | 0.3003 | 0.6103 | 0.0000 | 0.530 |
| 40 | 5.20 | 0.0819 | 0.2676 | 0.5447 | 0.0003 | 0.594 |
| 41 | 5.32 | 0.0831 | 0.2675 | 0.5432 | 0.0001 | 0.595 |
| 42 | 5.42 | 0.0861 | 0.2911 | 0.5958 | 0.0004 | 0.546 |
| 43 | 5.47 | 0.0862 | 0.2748 | 0.5571 | 0.0002 | 0.579 |
| 44 | 5.59 | 0.0936 | 0.3002 | 0.6111 | 0.0000 | 0.530 |
| 45 | 5.68 | 0.1303 | 0.4099 | 0.8304 | 0.0003 | 0.388 |
| 46 | 5.84 | 0.0835 | 0.2735 | 0.5575 | 0.0001 | 0.582 |
| 47 | 5.87 | 0.0876 | 0.2867 | 0.5840 | 0.0000 | 0.555 |
| 48 | 6.08 | 0.1040 | 0.3346 | 0.6810 | 0.0000 | 0.476 |
| 49 | 6.14 | 0.0951 | 0.2944 | 0.5964 | 0.0000 | 0.541 |
| 50 | 6.30 | 0.0679 | 0.2209 | 0.4496 | 0.0000 | 0.721 |
| 51 | 6.51 | 0.1111 | 0.3607 | 0.7358 | 0.0000 | 0.441 |
| 52 | 6.52 | 0.1325 | 0.4079 | 0.8240 | 0.0000 | 0.390 |
| 53 | 6.67 | 0.0962 | 0.2943 | 0.5947 | 0.0000 | 0.541 |
| 54 | 6.79 | 0.0831 | 0.2627 | 0.5358 | 0.0001 | 0.606 |
| 55 | 6.88 | 0.1120 | 0.3631 | 0.7416 | 0.0000 | 0.438 |
| 56 | 7.10 | 0.0848 | 0.2655 | 0.5396 | 0.0000 | 0.599 |
| 57 | 7.46 | 0.0895 | 0.2847 | 0.5808 | 0.0002 | 0.559 |
| 58 | 7.51 | 0.0895 | 0.2937 | 0.6021 | 0.0002 | 0.541 |
| 59 | 7.68 | 0.0904 | 0.3057 | 0.6337 | 0.0000 | 0.521 |
| 60 | 7.87 | 0.0736 | 0.2244 | 0.4545 | 0.0000 | 0.709 |
| 61 | 8.13 | 0.0910 | 0.2815 | 0.5752 | 0.0000 | 0.565 |
| 62 | 8.16 | 0.0639 | 0.1846 | 0.3713 | 0.0007 | 0.859 |
| 63 | 8.27 | 0.0735 | 0.2092 | 0.4188 | 0.0002 | 0.760 |
| 64 | 8.35 | 0.0636 | 0.1907 | 0.3854 | 0.0002 | 0.834 |
| 65 | 8.41 | 0.0631 | 0.1814 | 0.3648 | 0.0005 | 0.875 |
| 66 | 8.52 | 0.0789 | 0.2204 | 0.4408 | 0.0001 | 0.722 |
| 67 | 8.60 | 0.0864 | 0.2493 | 0.5021 | 0.0001 | 0.638 |
| 68 | 8.65 | 0.0799 | 0.2265 | 0.4545 | 0.0001 | 0.702 |
| 69 | 8.77 | 0.0667 | 0.1879 | 0.3768 | 0.0005 | 0.845 |
| 70 | 8.78 | 0.1112 | 0.3209 | 0.6459 | 0.0003 | 0.496 |
| 71 | 8.84 | 0.0719 | 0.1949 | 0.3882 | 0.0002 | 0.815 |
| 72 | 8.92 | 0.0762 | 0.2168 | 0.4363 | 0.0007 | 0.732 |
| 73 | 8.97 | 0.0759 | 0.2117 | 0.4244 | 0.0004 | 0.750 |
| 74 | 9.10 | 0.1148 | 0.3105 | 0.6180 | 0.0004 | 0.512 |
| 75 | 9.22 | 0.1010 | 0.2773 | 0.5541 | 0.0003 | 0.573 |
| 76 | 9.22 | 0.0875 | 0.2358 | 0.4704 | 0.0001 | 0.675 |
| 77 | 9.39 | 0.1079 | 0.2932 | 0.5865 | 0.0001 | 0.543 |
| 78 | 9.51 | 0.0841 | 0.2241 | 0.4467 | 0.0003 | 0.709 |
| 79 | 9.69 | 0.1099 | 0.2922 | 0.5824 | 0.0006 | 0.544 |
| 80 | 9.82 | 0.1026 | 0.2807 | 0.5673 | 0.0086 | 0.550 |
| 81 | 9.86 | 0.0803 | 0.2268 | 0.4574 | 0.0011 | 0.698 |
| 82 | 10.09 | 0.1112 | 0.3207 | 0.6458 | 0.0025 | 0.492 |
| 83 | 10.28 | 0.1733 | 0.5154 | 1.0451 | 0.0029 | 0.307 |
| 84 | 10.38 | 0.1235 | 0.3281 | 0.6540 | 0.0013 | 0.483 |
| 85 | 10.64 | 0.1558 | 0.4450 | 0.8954 | 0.0002 | 0.358 |
| 86 | 11.04 | 0.1088 | 0.2914 | 0.5845 | 0.0140 | 0.521 |
| 87 | 11.34 | 0.1347 | 0.3704 | 0.7465 | 0.0350 | 0.393 |
| 88 | 11.45 | 0.1869 | 0.4834 | 0.9609 | 0.0000 | 0.329 |
| 89 | 11.92 | 0.1953 | 0.4900 | 0.9667 | 0.0003 | 0.325 |
| 90 | 12.13 | 0.2176 | 0.5405 | 1.0661 | 0.0000 | 0.294 |
| 91 | 12.75 | 0.2708 | 0.6469 | 1.2694 | 0.0000 | 0.246 |
| 92 | 13.24 | 0.2050 | 0.6008 | 1.2242 | 0.0000 | 0.265 |
| 93 | 14.27 | 0.2936 | 0.7914 | 1.5927 | 0.0000 | 0.201 |
| 94 | 14.84 | 0.1733 | 0.4845 | 0.9793 | 0.0001 | 0.328 |
| 95 | 14.92 | 0.1324 | 0.3639 | 0.7318 | 0.0000 | 0.437 |
| 96 | 15.24 | 0.1638 | 0.4030 | 0.7944 | 0.0000 | 0.395 |
| 97 | 16.22 | 0.2393 | 0.5865 | 1.1489 | 0.0011 | 0.271 |
| 98 | 16.47 | 0.2268 | 0.5560 | 1.0919 | 0.0003 | 0.286 |
| 99 | 16.53 | 0.2100 | 0.5056 | 0.9856 | 0.0014 | 0.314 |
| 100 | 16.87 | 0.1839 | 0.4516 | 0.8828 | 0.0083 | 0.346 |
| 101 | 17.31 | 0.1836 | 0.4566 | 0.8932 | 0.0000 | 0.349 |
| 102 | 17.43 | 0.2487 | 0.5588 | 1.0736 | 0.0002 | 0.285 |
| 103 | 17.72 | 0.2072 | 0.4575 | 0.8761 | 0.0001 | 0.348 |
| 104 | 17.98 | 0.1323 | 0.3189 | 0.6188 | 0.0009 | 0.498 |
| 105 | 18.35 | 0.1684 | 0.3615 | 0.6872 | 0.0006 | 0.439 |
| 106 | 18.58 | 0.1555 | 0.3487 | 0.6682 | 0.0017 | 0.454 |
| 107 | 18.82 | 0.2217 | 0.4741 | 0.8982 | 0.0092 | 0.329 |
| 108 | 19.30 | 0.3489 | 0.6866 | 1.2817 | 0.0012 | 0.231 |
| 109 | 19.45 | 0.2302 | 0.5285 | 1.0174 | 0.0026 | 0.300 |
| 110 | 19.52 | 0.3538 | 0.9660 | 1.9060 | 0.0004 | 0.165 |
| 111 | 19.63 | 0.2702 | 0.5751 | 1.0910 | 0.0003 | 0.277 |
| 112 | 19.83 | 0.0682 | 0.1556 | 0.2982 | 0.0007 | 1.02 |
| 113 | 20.32 | 0.0290 | 0.0726 | 0.1414 | 0.0001 | 2.19 |
| 114 | 20.63 | 0.0280 | 0.0667 | 0.1293 | 0.0002 | 2.38 |
| 115 | 20.89 | 0.0614 | 0.1082 | 0.1966 | 0.0000 | 1.47 |
| 116 | 21.54 | 0.0619 | 0.1035 | 0.1851 | 0.0000 | 1.54 |
| 117 | 21.98 | 0.0318 | 0.0604 | 0.1112 | 0.0080 | 2.33 |
| 118 | 22.52 | 0.0286 | 0.0591 | 0.1107 | 0.0228 | 1.94 |
| 119 | 22.69 | 0.0292 | 0.0588 | 0.1092 | 0.0000 | 2.71 |
| 120 | 23.09 | 0.0561 | 0.0912 | 0.1612 | 0.0000 | 1.74 |

Over the whole mesh at 300 K, with the branches numbered by frequency and the means weighted by heat capacity:

| Branch | Mean THz | Heat capacity (kJ/(m³ K)) | Mean speed (km/s) | Mean width (THz) | Particle conductivity (mW/(m K)) |
| --- | --- | --- | --- | --- | --- |
| 1 | 0.63 | 23.8 | 1.054 | 0.3681 | 40.2 |
| 2 | 0.83 | 23.8 | 1.011 | 0.1377 | 26.8 |
| 3 | 1.03 | 23.7 | 0.846 | 0.1791 | 12.1 |
| 4 | 1.17 | 23.9 | 0.611 | 0.2670 | 2.7 |
| 5 | 1.30 | 23.9 | 0.464 | 0.3486 | 1.2 |
| 6 | 1.40 | 23.9 | 0.446 | 0.3236 | 1.1 |
| 7 | 1.51 | 23.9 | 0.427 | 0.2340 | 1.3 |
| 8 | 1.60 | 23.9 | 0.435 | 0.2416 | 1.4 |
| 9 | 1.71 | 23.8 | 0.377 | 0.2614 | 1.0 |
| 10 | 1.84 | 23.8 | 0.411 | 0.2446 | 1.1 |
| 11 | 1.93 | 23.8 | 0.317 | 0.2432 | 0.6 |
| 12 | 2.03 | 23.8 | 0.360 | 0.2295 | 0.9 |
| 13 | 2.12 | 23.8 | 0.319 | 0.2474 | 0.7 |
| 14 | 2.21 | 23.7 | 0.386 | 0.2404 | 0.9 |
| 15 | 2.31 | 23.7 | 0.366 | 0.2509 | 0.8 |
| 16 | 2.40 | 23.7 | 0.277 | 0.2330 | 0.6 |
| 17 | 2.49 | 23.7 | 0.329 | 0.2276 | 0.7 |
| 18 | 2.60 | 23.6 | 0.293 | 0.2411 | 0.6 |
| 19 | 2.70 | 23.6 | 0.276 | 0.2894 | 0.4 |
| 20 | 2.77 | 23.6 | 0.301 | 0.3143 | 0.4 |
| 21 | 2.85 | 23.6 | 0.341 | 0.2870 | 0.6 |
| 22 | 2.94 | 23.6 | 0.315 | 0.2621 | 0.6 |
| 23 | 3.02 | 23.5 | 0.279 | 0.2568 | 0.4 |
| 24 | 3.09 | 23.5 | 0.290 | 0.2442 | 0.5 |
| 25 | 3.16 | 23.5 | 0.343 | 0.2389 | 0.7 |
| 26 | 3.25 | 23.5 | 0.345 | 0.2488 | 0.7 |
| 27 | 3.33 | 23.4 | 0.306 | 0.2624 | 0.5 |
| 28 | 3.42 | 23.4 | 0.309 | 0.2859 | 0.5 |
| 29 | 3.51 | 23.4 | 0.284 | 0.2965 | 0.4 |
| 30 | 3.64 | 23.3 | 0.309 | 0.2917 | 0.5 |
| 31 | 3.75 | 23.3 | 0.311 | 0.2811 | 0.5 |
| 32 | 3.92 | 23.2 | 0.346 | 0.2625 | 0.7 |
| 33 | 4.07 | 23.2 | 0.209 | 0.2625 | 0.3 |
| 34 | 4.19 | 23.1 | 0.264 | 0.2655 | 0.4 |
| 35 | 4.32 | 23.1 | 0.230 | 0.2845 | 0.3 |
| 36 | 4.49 | 23.0 | 0.426 | 0.2814 | 0.9 |
| 37 | 4.82 | 22.8 | 0.246 | 0.2965 | 0.3 |
| 38 | 4.89 | 22.8 | 0.195 | 0.2944 | 0.2 |
| 39 | 5.02 | 22.7 | 0.241 | 0.2902 | 0.3 |
| 40 | 5.17 | 22.7 | 0.284 | 0.2670 | 0.4 |
| 41 | 5.32 | 22.6 | 0.270 | 0.2473 | 0.4 |
| 42 | 5.44 | 22.5 | 0.229 | 0.3026 | 0.3 |
| 43 | 5.54 | 22.5 | 0.284 | 0.3081 | 0.4 |
| 44 | 5.62 | 22.4 | 0.245 | 0.3217 | 0.3 |
| 45 | 5.68 | 22.4 | 0.204 | 0.3041 | 0.2 |
| 46 | 5.80 | 22.3 | 0.291 | 0.2857 | 0.4 |
| 47 | 5.89 | 22.3 | 0.326 | 0.3046 | 0.5 |
| 48 | 6.02 | 22.2 | 0.277 | 0.3114 | 0.3 |
| 49 | 6.20 | 22.1 | 0.244 | 0.2824 | 0.3 |
| 50 | 6.34 | 22.0 | 0.200 | 0.2657 | 0.2 |
| 51 | 6.51 | 21.9 | 0.188 | 0.3461 | 0.1 |
| 52 | 6.62 | 21.9 | 0.188 | 0.3309 | 0.2 |
| 53 | 6.71 | 21.8 | 0.187 | 0.3126 | 0.2 |
| 54 | 6.82 | 21.7 | 0.170 | 0.3158 | 0.1 |
| 55 | 6.97 | 21.6 | 0.229 | 0.3347 | 0.2 |
| 56 | 7.15 | 21.5 | 0.127 | 0.2651 | 0.1 |
| 57 | 7.42 | 21.4 | 0.183 | 0.2961 | 0.1 |
| 58 | 7.53 | 21.3 | 0.215 | 0.3194 | 0.2 |
| 59 | 7.76 | 21.1 | 0.241 | 0.2822 | 0.3 |
| 60 | 7.94 | 21.0 | 0.232 | 0.2541 | 0.3 |
| 61 | 8.17 | 20.8 | 0.185 | 0.2251 | 0.2 |
| 62 | 8.24 | 20.8 | 0.218 | 0.2099 | 0.3 |
| 63 | 8.31 | 20.7 | 0.226 | 0.2062 | 0.3 |
| 64 | 8.40 | 20.7 | 0.210 | 0.2119 | 0.3 |
| 65 | 8.47 | 20.6 | 0.192 | 0.2076 | 0.2 |
| 66 | 8.54 | 20.6 | 0.191 | 0.2208 | 0.2 |
| 67 | 8.63 | 20.5 | 0.187 | 0.2177 | 0.2 |
| 68 | 8.69 | 20.5 | 0.221 | 0.2194 | 0.3 |
| 69 | 8.76 | 20.4 | 0.182 | 0.2081 | 0.2 |
| 70 | 8.83 | 20.4 | 0.179 | 0.2178 | 0.2 |
| 71 | 8.90 | 20.3 | 0.214 | 0.2456 | 0.2 |
| 72 | 8.97 | 20.3 | 0.200 | 0.2416 | 0.2 |
| 73 | 9.05 | 20.2 | 0.211 | 0.2556 | 0.2 |
| 74 | 9.11 | 20.2 | 0.178 | 0.2637 | 0.2 |
| 75 | 9.18 | 20.1 | 0.263 | 0.2584 | 0.3 |
| 76 | 9.29 | 20.0 | 0.257 | 0.2584 | 0.4 |
| 77 | 9.45 | 19.9 | 0.220 | 0.2449 | 0.3 |
| 78 | 9.55 | 19.8 | 0.225 | 0.2863 | 0.2 |
| 79 | 9.71 | 19.7 | 0.098 | 0.2708 | 0.1 |
| 80 | 9.84 | 19.6 | 0.121 | 0.2877 | 0.1 |
| 81 | 9.96 | 19.5 | 0.220 | 0.2992 | 0.3 |
| 82 | 10.12 | 19.4 | 0.317 | 0.3253 | 0.4 |
| 83 | 10.33 | 19.2 | 0.367 | 0.3828 | 0.4 |
| 84 | 10.52 | 19.0 | 0.439 | 0.3722 | 0.7 |
| 85 | 10.72 | 18.9 | 0.275 | 0.4904 | 0.2 |
| 86 | 11.08 | 18.6 | 0.209 | 0.3682 | 0.2 |
| 87 | 11.37 | 18.3 | 0.173 | 0.4110 | 0.1 |
| 88 | 11.67 | 18.1 | 0.637 | 0.4882 | 1.1 |
| 89 | 12.00 | 17.8 | 0.366 | 0.4023 | 0.5 |
| 90 | 12.37 | 17.5 | 0.877 | 0.5985 | 1.5 |
| 91 | 12.99 | 16.9 | 0.503 | 0.6775 | 0.5 |
| 92 | 13.36 | 16.6 | 0.469 | 0.6755 | 0.4 |
| 93 | 14.41 | 15.7 | 0.345 | 0.8171 | 0.2 |
| 94 | 14.81 | 15.3 | 0.205 | 0.5030 | 0.1 |
| 95 | 15.05 | 15.1 | 0.345 | 0.3945 | 0.3 |
| 96 | 15.38 | 14.8 | 0.577 | 0.4319 | 0.7 |
| 97 | 15.98 | 14.3 | 0.990 | 0.5027 | 1.7 |
| 98 | 16.33 | 14.0 | 0.324 | 0.6359 | 0.2 |
| 99 | 16.57 | 13.8 | 0.439 | 0.4704 | 0.3 |
| 100 | 16.86 | 13.5 | 0.301 | 0.4728 | 0.2 |
| 101 | 17.17 | 13.3 | 0.473 | 0.6056 | 0.3 |
| 102 | 17.58 | 12.9 | 0.577 | 0.4172 | 0.7 |
| 103 | 17.90 | 12.6 | 0.550 | 0.3920 | 0.7 |
| 104 | 18.08 | 12.5 | 0.493 | 0.3918 | 0.6 |
| 105 | 18.24 | 12.3 | 0.542 | 0.4226 | 0.6 |
| 106 | 18.57 | 12.1 | 0.557 | 0.4332 | 0.6 |
| 107 | 18.90 | 11.8 | 0.653 | 0.5431 | 1.0 |
| 108 | 19.26 | 11.5 | 0.480 | 0.5335 | 0.4 |
| 109 | 19.46 | 11.3 | 0.291 | 0.5263 | 0.1 |
| 110 | 19.77 | 11.1 | 0.692 | 0.4295 | 0.9 |
| 111 | 19.97 | 10.9 | 0.683 | 0.5509 | 0.7 |
| 112 | 20.28 | 10.7 | 0.493 | 0.2176 | 1.3 |
| 113 | 20.44 | 10.5 | 0.506 | 0.2085 | 1.1 |
| 114 | 20.66 | 10.4 | 0.165 | 0.0962 | 0.2 |
| 115 | 20.98 | 10.1 | 0.284 | 0.2006 | 0.4 |
| 116 | 21.65 | 9.6 | 0.348 | 0.1948 | 0.5 |
| 117 | 22.02 | 9.3 | 0.264 | 0.0761 | 0.7 |
| 118 | 22.53 | 9.0 | 0.227 | 0.0797 | 0.4 |
| 119 | 22.76 | 8.8 | 0.239 | 0.0812 | 0.5 |
| 120 | 23.20 | 8.5 | 0.289 | 0.1942 | 0.3 |

The heat capacity comes to 2.34 MJ/(m³ K), and the last column to 0.137 W/(m K). The mean mode moves at 0.33 km/s and has a width of 0.30 THz, against a mean spacing between branches of 23.33/120 = 0.19 THz. Weighted by the particle conductivity, the median speed is 1.41 km/s, the median lifetime 1.4 ps and the median mean free path 1.8 nm.

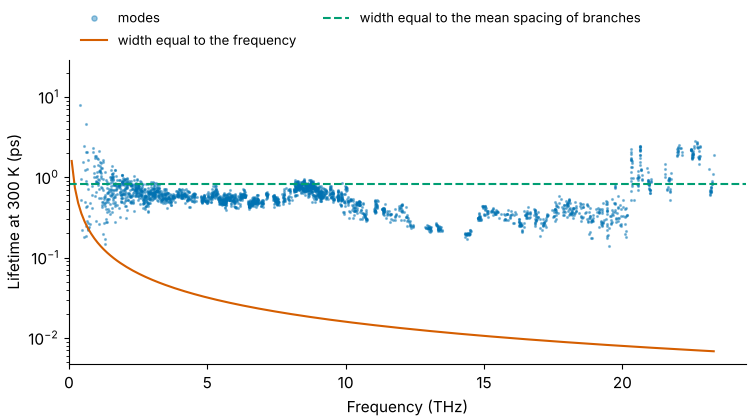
The lifetimes at 300 K of 2,500 modes of S7, picked at random from the mesh's distinct wave vectors. Modes below the dashed line overlap their neighbours, as do some above it where branches crowd. Below the solid line a mode would hardly oscillate, and 6 of those drawn lie there.

#### The conductivity

Conductivities are in W/(m K). x, y and z are the Cartesian axes in which the conventional cell's unit vectors are a = (1.000, 0.000, 0.000), b = (0.047, 0.999, 0.000), c = (0.343, 0.416, 0.842).

| T (K) | xx | yy | zz | yz | xz | xy | Mean as particles | Mean between branches | Mean in total | Width ÷ frequency, capped at 100%, mean by heat capacity |
| --- | --- | --- | --- | --- | --- | --- | --- | --- | --- | --- |
| 50 | 0.628 | 0.634 | 1.070 | 0.094 | 0.166 | −0.044 | 0.706 | 0.072 | 0.778 | 2.0% |
| 100 | 0.459 | 0.449 | 0.644 | 0.071 | 0.074 | −0.017 | 0.344 | 0.173 | 0.518 | 3.1% |
| 150 | 0.460 | 0.444 | 0.577 | 0.071 | 0.048 | −0.010 | 0.239 | 0.255 | 0.494 | 4.0% |
| 200 | 0.485 | 0.467 | 0.571 | 0.072 | 0.035 | −0.007 | 0.189 | 0.319 | 0.507 | 5.0% |
| 300 | 0.534 | 0.515 | 0.591 | 0.072 | 0.021 | −0.004 | 0.137 | 0.410 | 0.547 | 6.8% |
| 400 | 0.568 | 0.551 | 0.614 | 0.071 | 0.012 | −0.003 | 0.108 | 0.469 | 0.578 | 8.6% |
| 500 | 0.593 | 0.579 | 0.634 | 0.069 | 0.007 | −0.002 | 0.089 | 0.513 | 0.602 | 10.5% |
| 600 | 0.614 | 0.603 | 0.651 | 0.066 | 0.003 | −0.002 | 0.076 | 0.547 | 0.623 | 12.3% |
| 750 | 0.639 | 0.634 | 0.676 | 0.062 | 0.000 | −0.002 | 0.062 | 0.588 | 0.650 | 15.0% |
| 900 | 0.662 | 0.661 | 0.698 | 0.058 | −0.002 | −0.001 | 0.052 | 0.621 | 0.674 | 17.7% |

At 300 K the principal values are 0.468, 0.535 and 0.637, and the terms between branches give 75% of the mean. From 300 to 600 K the mean goes as T to the power 0.19, where particles with a classical heat capacity would give −1. The value at 50 K hangs on few modes, and is the least sure.

With the heat capacity C, the mean conductivity gives the diffusivity κ/C, which sets how fast a change of temperature spreads, and the effusivity √(κC), which sets how much heat a surface takes up.

| T (K) | κ (W/(m K)) | C (MJ/(m³ K)) | Diffusivity (mm²/s) | Effusivity (W √s/(m² K)) |
| --- | --- | --- | --- | --- |
| 100 | 0.518 | 1.21 | 0.426 | 790 |
| 300 | 0.547 | 2.34 | 0.234 | 1130 |
| 600 | 0.623 | 2.71 | 0.230 | 1300 |

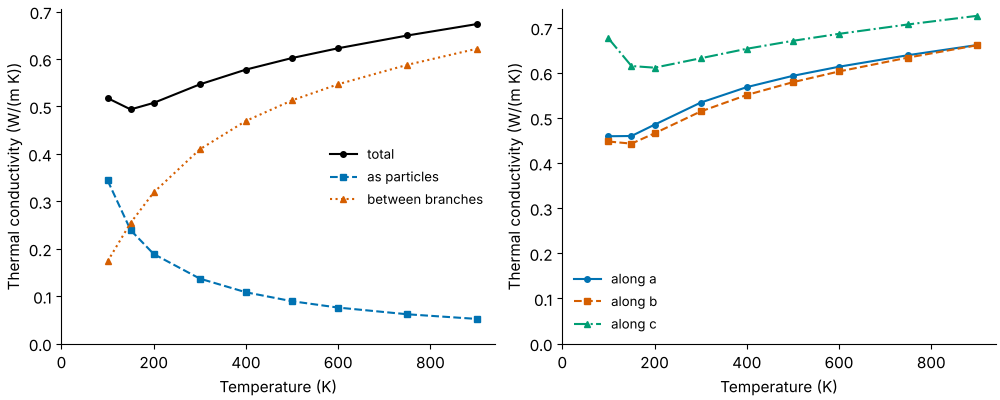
The lattice's thermal conductivity of S7, from the first run (on a mesh, with Lorentzian lines), as the mean over directions with its two parts (left), and in total along the conventional cell's axes (right).

#### Which phonons carry it

| Frequency (THz) | Particle conductivity at 300 K (mW/(m K)) |
| --- | --- |
| 0.00 to 1.17 | 80.6 |
| 1.17 to 2.33 | 11.9 |
| 2.33 to 3.50 | 7.7 |
| 3.50 to 4.66 | 3.9 |
| 4.66 to 5.83 | 3.0 |
| 5.83 to 6.99 | 2.1 |
| 6.99 to 8.16 | 1.3 |
| 8.16 to 9.32 | 3.9 |
| 9.32 to 10.49 | 1.9 |
| 10.49 to 11.65 | 1.4 |
| 11.65 to 12.82 | 2.7 |
| 12.82 to 13.98 | 0.8 |
| 13.98 to 15.15 | 0.5 |
| 15.15 to 16.31 | 2.4 |
| 16.31 to 17.48 | 1.1 |
| 17.48 to 18.64 | 2.9 |
| 18.64 to 19.81 | 2.4 |
| 19.81 to 20.97 | 3.5 |
| 20.97 to 22.14 | 1.4 |
| 22.14 to 23.31 | 1.2 |

| Mean free path up to (nm) | Share of the particle conductivity |
| --- | --- |
| 0.060 | 0.2% |
| 0.12 | 3.0% |
| 0.24 | 16.1% |
| 0.48 | 34.1% |
| 0.96 | 43.6% |
| 1.9 | 51.2% |
| 3.9 | 58.8% |
| 7.7 | 68.6% |
| 15 | 75.3% |
| 31 | 86.5% |

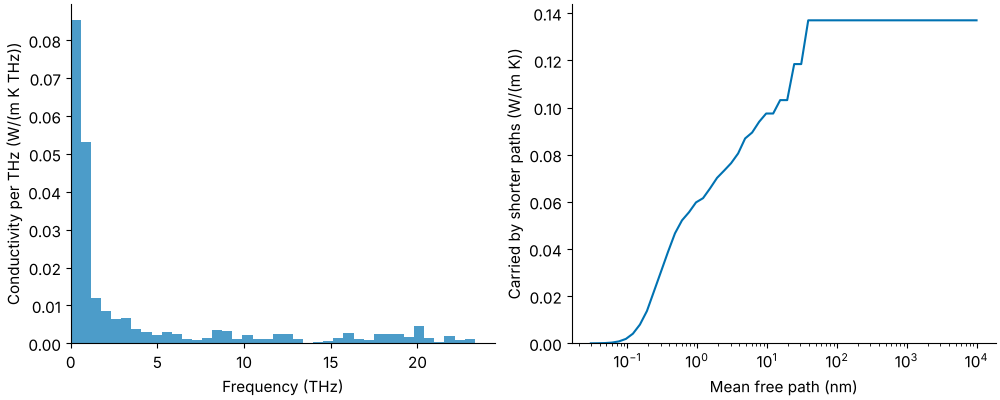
Which phonons of S7 carry the particle part of the conductivity at 300 K, by frequency (left) and accumulated over mean free path (right). Half of it comes from under 0.9 THz, and half from paths shorter than 1.8 nm.

Walls a distance L apart add a rate of about v/L to each mode. This is the mean conductivity with them, taking the terms between branches as unchanged, beside that of an isotopically pure crystal.

| T (K) | Large crystal | L = 10 nm | L = 30 nm | L = 100 nm | L = 1,000 nm | No isotopes |
| --- | --- | --- | --- | --- | --- | --- |
| 100 | 0.518 | 0.335 | 0.389 | 0.447 | 0.506 | 0.518 |
| 300 | 0.547 | 0.507 | 0.524 | 0.537 | 0.545 | 0.548 |
| 600 | 0.623 | 0.608 | 0.616 | 0.620 | 0.622 | 0.623 |

#### Convergence

At 300 K, as means over directions in W/(m K):

| Run | Wave vectors | Range of the constants (Å) | As particles | Between branches | Total |
| --- | --- | --- | --- | --- | --- |
| Main | 125 | 5.29 | 0.137 | 0.410 | 0.547 |
| Coarser mesh | 48 | 5.29 | 0.115 | 0.402 | 0.518 |
| Coarser mesh and shorter range | 48 | 4.34 | 0.142 | 0.382 | 0.525 |

The runs' differences give an error bar on the mean at 300 K. Where the finer mesh gives more, what a mesh misses is taken to go as its spacing.

| Source | Arithmetic | Change (W/(m K)) |
| --- | --- | --- |
| Mesh, carried on to an endless one | (0.547 − 0.518)/(∛(125/48) − 1) | 0.077 |
| Range of the constants | 0.525 − 0.518 | 0.007 |

The root of the sum of their squares is 0.077 W/(m K).

A finite mesh misses the longest sound waves, and relaxation times treat collisions that keep the crystal momentum as if they resisted the flow. Both tend to make the value too low, and leaving out four-phonon scattering and defects makes it too high.

### The polymorph's values

At 300 K the mean is 0.55 ± 0.08 W/(m K). That bar is the mean's alone, and covers the mesh and the range of the third-order constants, but those constants weren't tested against DFT for S7. It doesn't cover the harmonic supercell's size, four-phonon scattering, the shift of frequencies with temperature or defects, which may matter more.

At 300 K S7 conducts 0.534, 0.514 and 0.632 W/(m K) along its conventional axes a, b and c. Half of its particle part comes from mean free paths under 1.8 nm, and grains of 30 nm would bring the mean down to 0.524 W/(m K).

The formula for the coherence counts beating within one layer, chain or molecular unit as flow, even where no force joins that unit to the next. So it can overstate the conductivity across weak bonds, and with it the mean, which the bar doesn't cover. With the force constants interpolated between the supercell's own wave vectors, S7 has imaginary modes down to 0.14i THz, which are left out of any sum that meets them. At q = (−1/16, 1/16, 1/16) in the conventional cell's reciprocal axes, interpolation gives 0.14i THz, and a supercell that holds that wave vector gives 0.20 THz. So that mode is an artefact of the interpolation. In S7 48% of the rms force at 600 K isn't harmonic, so its values at that temperature and above are rough. No separate long-range electric term is added to the phonons, so the splitting of longitudinal from transverse optical modes is missing at Γ and rough near it. The values are for a perfect crystal, and assume that the phase survives at each temperature.

The terms between branches here have Lorentzian lines, which overstate the pairs of modes that lie far apart in frequency. A rough test took the modes as damped oscillators instead, with 16 wave vectors, a small supercell and the widths found before. At 300 K it lowers the mean conductivity of S7 by 12%, or 15% in the worst direction. So the values with Lorentzians are probably too high by about that much, which their bars don't cover.

## Inelastic neutron scattering of polymorph S7

The phonons here are calculated in the learned interatomic potential that was used for the structure search.

A neutron that creates a phonon loses that phonon's energy, so the scattering at each momentum transfer Q maps the spectrum. For one mode of angular frequency ω and eigenvector e, the strength is |Σ b·exp(−Q·U·Q/2)·(Q·e)/√m|²·(n + 1)·ħ/(2ω). Σ runs over the primitive cell's N atoms, b is the natural element's coherent scattering length in pymatgen's table, U the atom's mean square displacement, m its mass and n the mode's occupation. The dynamical matrix is taken at Q with the atoms' positions in its phases, so e already holds the phase factor through which the atoms interfere. S(Q, E) is the sum of the strengths in an energy bin, averaged over the directions of Q, and divided by N and by the bin's width. Modes under 0.1 THz are left out.

### Polymorph S7

The phonons are the learned potential's, from a supercell of 2840 atoms. In each of 40 shells of Q, 0.25 1/Å thick, 100 vectors were drawn at random. The table gives S(Q, E) in thousandths of fm² per meV and atom, averaged over ranges of Q in 1/Å. Empty rows are skipped. Below the optical modes the scattering comes from few of the vectors, and is the least sure. Warming fills the low modes, but its thermal factor also weakens every one-phonon line, so the warm spectrum can lie under the cold one at high energies.

| Energy (meV) | 20 K, Q 0 to 2 | 20 K, Q 2 to 4 | 20 K, Q 4 to 6 | 20 K, Q 6 to 8 | 20 K, Q 8 to 10 | 300 K, Q 2 to 10 |
| --- | --- | --- | --- | --- | --- | --- |
| 0.0 to 2.5 | 1.9 | 19.5 | 65.3 | 106.6 | 185.5 | 422.4 |
| 2.5 to 5.0 | 4.6 | 58.4 | 149.4 | 247.0 | 335.8 | 537.8 |
| 5.0 to 7.5 | 5.0 | 60.7 | 148.3 | 239.8 | 324.1 | 344.0 |
| 7.5 to 10.0 | 4.3 | 54.5 | 133.4 | 226.1 | 304.4 | 236.7 |
| 10.0 to 12.5 | 3.9 | 49.2 | 125.0 | 205.0 | 277.6 | 178.6 |
| 12.5 to 15.0 | 3.4 | 41.6 | 101.9 | 168.8 | 226.6 | 129.7 |
| 15.0 to 17.6 | 2.0 | 24.6 | 61.7 | 101.0 | 135.6 | 71.4 |
| 17.6 to 20.1 | 1.2 | 12.8 | 33.3 | 57.5 | 75.6 | 37.5 |
| 20.1 to 22.6 | 1.6 | 21.4 | 55.0 | 91.7 | 123.4 | 51.7 |
| 22.6 to 25.1 | 2.3 | 25.0 | 61.9 | 106.4 | 147.1 | 56.0 |
| 25.1 to 27.6 | 1.7 | 16.2 | 38.0 | 67.6 | 95.0 | 32.9 |
| 27.6 to 30.1 | 1.6 | 12.9 | 33.1 | 57.6 | 78.7 | 27.2 |
| 30.1 to 32.6 | 1.4 | 9.7 | 21.8 | 40.2 | 58.6 | 19.0 |
| 32.6 to 35.1 | 2.9 | 15.2 | 38.2 | 66.4 | 92.4 | 26.5 |
| 35.1 to 37.6 | 4.5 | 20.5 | 52.0 | 90.7 | 129.2 | 36.3 |
| 37.6 to 40.1 | 2.6 | 10.8 | 27.5 | 50.7 | 69.4 | 20.1 |
| 40.1 to 42.6 | 2.4 | 8.8 | 23.6 | 44.1 | 61.2 | 18.1 |
| 42.6 to 45.1 | 1.2 | 5.7 | 13.8 | 24.8 | 36.9 | 11.1 |
| 45.1 to 47.7 | 0.7 | 4.4 | 10.6 | 19.9 | 27.3 | 8.7 |
| 47.7 to 50.2 | 0.7 | 3.5 | 9.2 | 17.1 | 23.9 | 7.8 |
| 50.2 to 52.7 | 0.3 | 1.7 | 4.6 | 9.3 | 12.0 | 4.0 |
| 52.7 to 55.2 | 0.4 | 2.7 | 7.2 | 11.8 | 18.7 | 5.9 |
| 55.2 to 57.7 | 0.1 | 1.2 | 2.7 | 5.0 | 7.1 | 2.3 |
| 57.7 to 60.2 | 0.2 | 1.8 | 4.3 | 7.7 | 11.3 | 3.5 |
| 60.2 to 62.7 | 0.3 | 3.4 | 8.6 | 14.7 | 21.5 | 6.2 |
| 62.7 to 65.2 | 0.1 | 1.8 | 5.1 | 8.6 | 11.5 | 3.6 |
| 65.2 to 67.7 | 0.4 | 2.4 | 6.2 | 10.8 | 16.8 | 4.7 |
| 67.7 to 70.2 | 0.5 | 3.2 | 8.3 | 14.1 | 21.0 | 5.9 |
| 70.2 to 72.7 | 0.4 | 1.9 | 5.6 | 8.8 | 14.6 | 3.7 |
| 72.7 to 75.2 | 0.6 | 3.5 | 8.8 | 14.9 | 24.1 | 6.2 |
| 75.2 to 77.8 | 0.4 | 2.2 | 5.9 | 10.1 | 15.5 | 4.1 |
| 77.8 to 80.3 | 0.6 | 2.3 | 5.8 | 9.8 | 16.5 | 4.3 |
| 80.3 to 82.8 | 0.8 | 2.8 | 7.5 | 13.3 | 20.2 | 5.3 |
| 82.8 to 85.3 | 0.8 | 2.7 | 6.7 | 12.3 | 17.4 | 4.2 |
| 85.3 to 87.8 | 0.6 | 2.3 | 5.4 | 10.4 | 15.1 | 3.5 |
| 87.8 to 90.3 | 0.2 | 1.1 | 2.5 | 4.7 | 7.0 | 1.7 |
| 90.3 to 92.8 | 0.2 | 1.0 | 2.5 | 4.3 | 6.3 | 1.4 |
| 92.8 to 95.3 | 0.3 | 1.9 | 4.6 | 7.9 | 11.5 | 2.4 |
| 95.3 to 97.8 | 0.2 | 1.0 | 2.4 | 4.3 | 6.7 | 1.5 |

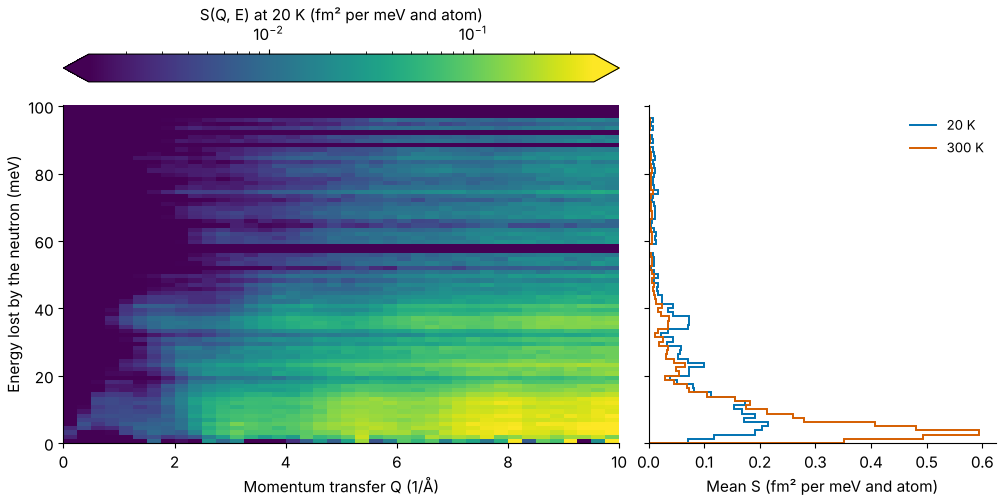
The coherent one-phonon scattering by a powder of S7 at 20 K (left, on a logarithmic scale), and its mean over Q from 2 to 10 1/Å at two temperatures (right). The speckle comes from sampling 100 vectors in each shell of Q.

These are the peaks of the mean spectrum at 20 K. A peak is a bin, 1.25 meV wide, that stands over three combined standard errors above the dip between it and any higher one. The search starts after the first bin that lies wholly above 0.1 THz, and at most the ten highest are listed.

| Energy (meV) | THz | S (fm² per meV and atom) | Standard error of S over ten batches of directions |
| --- | --- | --- | --- |
| 5.6 | 1.36 | 0.2146 | ±0.0034 |
| 8.2 | 1.97 | 0.1911 | ±0.0045 |
| 11.9 | 2.88 | 0.1739 | ±0.0022 |
| 23.2 | 5.61 | 0.0998 | ±0.0011 |
| 28.2 | 6.82 | 0.0584 | ±0.0007 |
| 30.7 | 7.43 | 0.0431 | ±0.0007 |
| 37.0 | 8.95 | 0.0734 | ±0.0007 |
| 40.8 | 9.86 | 0.0445 | ±0.0006 |
| 47.0 | 11.37 | 0.0167 | ±0.0004 |
| 74.6 | 18.04 | 0.0172 | ±0.0002 |

### Limits

As a test, six supercells were drawn from the harmonic phonons' own distribution of displacements, with zero-point motion. This is the rms force that the harmonic constants miss in them, as a share of the whole, at the first of 100, 300 and 600 K where it passes 40%. The test's supercell is smaller than the phonons', and has harmonic constants of its own. A large share need not shift an element's mean frequency much.

| T (K) | All atoms of S7 | F | Ge | Sb | Bi |
| --- | --- | --- | --- | --- | --- |
| 600 | 48% | 51% | 40% | 40% | 52% |

The bars cover the sampling alone. Incoherent scattering, absorption, scattering by several phonons and the modes' widths are left out, as is which Q and E an instrument can reach. With the force constants interpolated between the supercell's own wave vectors, S7 has imaginary modes down to 0.14i THz, which are left out of any sum that meets them. At q = (−1/16, 1/16, 1/16) in the conventional cell's reciprocal axes, interpolation gives 0.14i THz, and a supercell that holds that wave vector gives 0.20 THz. So that mode is an artefact of the interpolation. In S7 48% of the rms force at 600 K isn't harmonic, so its values at that temperature and above are rough. No separate long-range electric term is added to the phonons, so the splitting of longitudinal from transverse optical modes is missing at Γ and rough near it.

## Powder patterns and thermal motion of polymorph S7

DFT here is VASP in r²SCAN+rVV10.

The phonons here are calculated in the learned interatomic potential that was used for the structure search.

A powder pattern is how a laboratory would recognise the phase. The lines' places follow from the cell by Bragg's law, λ = 2d sin θ, and their strengths from the structure factor F = Σ f·exp(−2π² g·U·g)·exp(2πi g·r), summed over the atoms. Here g is the reciprocal vector of length 1/d, r an atom's place, U its tensor of mean square displacements, and f its scattering strength. For X-rays f starts at the atomic number and falls with sin θ/λ, and for neutrons it's a fixed length, which doesn't grow with the atomic number. Both come from standard tables for neutral, natural atoms. The wavelength is set to λ = 1.5406 Å (copper Kα₁) throughout.

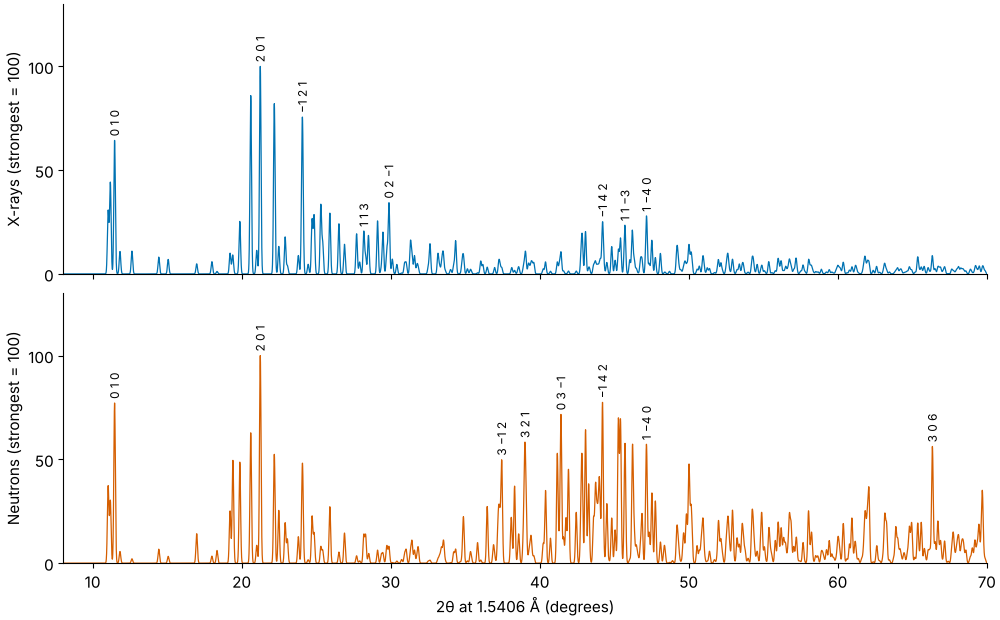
The calculated powder pattern of S7, for X-rays (top) and neutrons (bottom). Lines are given a full width of 0.12°, and some strong peaks are labelled, in the conventional cell of S7, by the reflection that adds the most at their top.

### Polymorph S7

DFT's static cell, in P1, has a = 8.404, b = 8.503 and c = 9.518 Å, with α = 64.4°, β = 69.9° and γ = 87.2°. The thermal strain comes from the learned potential's phonons in twelve strained cells. To first order it is the elastic compliance times Σ E·γ/V, where E is a mode's energy with its zero-point part, γ its Grüneisen tensor and V the volume. At 300 K that gives 0.63%, 1.47% and 0.01% along a, b and c. The cell then has a = 8.457, b = 8.628 and c = 9.519 Å, with α = 64.1°, β = 70.2° and γ = 87.2°, which is 1.9% larger in volume. The fractional coordinates are left as DFT's.

#### Thermal motion

An atom of mass m has U = Σ E·e·e*/(m·ω²), averaged over the mesh's wave vectors and summed over the branches, where E is a mode's energy with its zero-point part and e the atom's part of its eigenvector. These come from the learned potential's harmonic phonons, on a mesh of 8×8×8. A finite mesh misses a little of the longest waves' motion. At 300 K the distinct sites have the following, in Å², with B = 8π²U for the mean.

| Element and Wyckoff letter | x | y | z | Least U | Middle | Greatest | Mean U | B |
| --- | --- | --- | --- | --- | --- | --- | --- | --- |
| F a | 0.3879 | 0.2156 | 0.9178 | 0.0121 | 0.0202 | 0.0321 | 0.0215 | 1.70 |
| F a | 0.0284 | 0.6431 | 0.4433 | 0.0125 | 0.0429 | 0.0435 | 0.0330 | 2.60 |
| F a | 0.0976 | 0.1763 | 0.4037 | 0.0127 | 0.0287 | 0.0500 | 0.0305 | 2.41 |
| F a | 0.0450 | 0.8566 | 0.6344 | 0.0184 | 0.0327 | 0.0513 | 0.0341 | 2.69 |
| F a | 0.9331 | 0.4939 | 0.8262 | 0.0132 | 0.0347 | 0.0378 | 0.0286 | 2.26 |
| F a | 0.7424 | 0.2038 | 0.9412 | 0.0121 | 0.0133 | 0.0203 | 0.0152 | 1.20 |
| F a | 0.1693 | 0.5630 | 0.1764 | 0.0115 | 0.0240 | 0.0393 | 0.0250 | 1.97 |
| F a | 0.1302 | 0.9898 | 0.2202 | 0.0119 | 0.0180 | 0.0230 | 0.0177 | 1.39 |
| F a | 0.9790 | 0.2908 | 0.6317 | 0.0184 | 0.0274 | 0.0405 | 0.0288 | 2.27 |
| F a | 0.8272 | 0.0842 | 0.1815 | 0.0120 | 0.0147 | 0.0274 | 0.0180 | 1.42 |
| F a | 0.5668 | 0.9434 | 0.9318 | 0.0114 | 0.0180 | 0.0297 | 0.0197 | 1.56 |
| F a | 0.2396 | 0.8956 | 0.9752 | 0.0129 | 0.0183 | 0.0227 | 0.0180 | 1.42 |
| F a | 0.5714 | 0.7582 | 0.4510 | 0.0123 | 0.0369 | 0.0624 | 0.0372 | 2.94 |
| F a | 0.0713 | 0.1928 | 0.8998 | 0.0146 | 0.0234 | 0.0406 | 0.0262 | 2.07 |
| F a | 0.9212 | 0.7789 | 0.1868 | 0.0116 | 0.0197 | 0.0330 | 0.0214 | 1.69 |
| F a | 0.3511 | 0.7583 | 0.2403 | 0.0121 | 0.0211 | 0.0291 | 0.0208 | 1.64 |
| F a | 0.7784 | 0.0680 | 0.6273 | 0.0137 | 0.0206 | 0.0427 | 0.0256 | 2.02 |
| F a | 0.2245 | 0.0847 | 0.6552 | 0.0128 | 0.0227 | 0.0331 | 0.0229 | 1.81 |
| F a | 0.7146 | 0.3687 | 0.1167 | 0.0128 | 0.0175 | 0.0242 | 0.0182 | 1.43 |
| F a | 0.5721 | 0.1492 | 0.4388 | 0.0120 | 0.0182 | 0.0296 | 0.0199 | 1.57 |
| F a | 0.7595 | 0.7478 | 0.6336 | 0.0172 | 0.0485 | 0.0639 | 0.0432 | 3.41 |
| F a | 0.4710 | 0.3958 | 0.5054 | 0.0123 | 0.0256 | 0.0285 | 0.0221 | 1.75 |
| F a | 0.6487 | 0.4404 | 0.6612 | 0.0163 | 0.0254 | 0.0381 | 0.0266 | 2.10 |
| F a | 0.5084 | 0.5221 | 0.9198 | 0.0115 | 0.0220 | 0.0457 | 0.0264 | 2.09 |
| F a | 0.4134 | 0.3718 | 0.2730 | 0.0117 | 0.0199 | 0.0247 | 0.0188 | 1.48 |
| F a | 0.4477 | 0.0745 | 0.2154 | 0.0125 | 0.0183 | 0.0225 | 0.0177 | 1.40 |
| F a | 0.7946 | 0.3978 | 0.3500 | 0.0118 | 0.0342 | 0.0403 | 0.0288 | 2.27 |
| F a | 0.4519 | 0.8339 | 0.7193 | 0.0177 | 0.0233 | 0.0400 | 0.0270 | 2.13 |
| F a | 0.6325 | 0.6179 | 0.1882 | 0.0102 | 0.0245 | 0.0358 | 0.0235 | 1.86 |
| F a | 0.3268 | 0.5456 | 0.7396 | 0.0173 | 0.0317 | 0.0563 | 0.0351 | 2.77 |
| F a | 0.0337 | 0.3529 | 0.0806 | 0.0117 | 0.0207 | 0.0390 | 0.0238 | 1.88 |
| F a | 0.8997 | 0.9412 | 0.8826 | 0.0130 | 0.0181 | 0.0283 | 0.0198 | 1.56 |
| Ge a | 0.6070 | 0.3849 | 0.3156 | 0.0098 | 0.0119 | 0.0148 | 0.0122 | 0.96 |
| Ge a | 0.9054 | 0.2909 | 0.9896 | 0.0106 | 0.0128 | 0.0171 | 0.0135 | 1.06 |
| Sb a | 0.5506 | 0.6374 | 0.6807 | 0.0095 | 0.0160 | 0.0189 | 0.0148 | 1.17 |
| Sb a | 0.1348 | 0.7658 | 0.2149 | 0.0089 | 0.0101 | 0.0146 | 0.0112 | 0.88 |
| Sb a | 0.0001 | 0.0675 | 0.6450 | 0.0105 | 0.0123 | 0.0187 | 0.0138 | 1.09 |
| Bi a | 0.2894 | 0.2842 | 0.1293 | 0.0110 | 0.0122 | 0.0140 | 0.0124 | 0.98 |
| Bi a | 0.6482 | 0.9161 | 0.1377 | 0.0094 | 0.0114 | 0.0132 | 0.0113 | 0.89 |
| Bi a | 0.4670 | 0.1066 | 0.7325 | 0.0098 | 0.0158 | 0.0177 | 0.0145 | 1.14 |

| T (K) | Mean U of F | Mean U of Ge | Mean U of Sb | Mean U of Bi |
| --- | --- | --- | --- | --- |
| 0 | 0.0048 | 0.0016 | 0.0014 | 0.0012 |
| 100 | 0.0097 | 0.0047 | 0.0047 | 0.0044 |
| 200 | 0.0171 | 0.0087 | 0.0089 | 0.0085 |
| 300 | 0.0248 | 0.0128 | 0.0133 | 0.0127 |
| 400 | 0.0327 | 0.0170 | 0.0176 | 0.0170 |
| 600 | 0.0487 | 0.0254 | 0.0264 | 0.0254 |
| 900 | 0.0727 | 0.0380 | 0.0395 | 0.0381 |

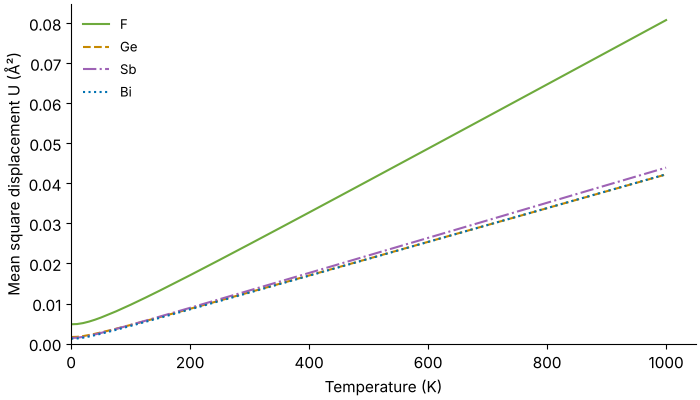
The harmonic mean square displacement along one direction in S7, averaged over directions and over each element's atoms. What remains at 0 K is zero-point motion.

#### The strongest X-ray line, worked through

For 2 0 1, d = 4.1775 Å, so 2θ = 21.25° and sin θ/λ = 0.1197 per Å. Each element's sum is over its atoms in the calculated cell of 40, and holds their phases and thermal factors.

| Element | f (electrons) | Sum, real part | Imaginary part |
| --- | --- | --- | --- |
| F | 8.03 | −2.544 | −1.775 |
| Ge | 28.75 | −0.662 | −1.120 |
| Sb | 46.01 | −1.392 | −1.644 |
| Bi | 76.91 | −1.653 | −1.405 |

Adding f times each sum gives |F| = 325.8 electrons. The line's strength is |F|² times the number of equivalent reflections, 2, times the Lorentz and polarisation factor (1 + cos²2θ)/(sin²θ·cos θ) = 55.9. Neutrons have the same form without the factor 1 + cos²2θ.

#### Lines

From 2θ = 3.1° to 70°, 439 distinct reflections reach 1% of the strongest for X-rays or for neutrons. These are the 150 strongest. Reflections that overlap are listed apart.

| h k l | d (Å) | 2θ (°) | Equivalents | X-ray F (electrons) | X-ray strength (strongest = 100) | Neutron F (fm) | Neutron strength (strongest = 100) |
| --- | --- | --- | --- | --- | --- | --- | --- |
| 0 0 1 | 8.0048 | 11.04 | 2 | 91.6 | 30.1 | 18.5 | 36.9 |
| 1 0 0 | 7.8991 | 11.19 | 2 | 112.0 | 43.8 | 16.8 | 29.8 |
| 0 1 0 | 7.7039 | 11.48 | 2 | 139.2 | 64.4 | 27.8 | 77.2 |
| 0 1 1 | 7.4694 | 11.84 | 2 | 58.9 | 10.8 | 7.7 | 5.6 |
| 1 0 1 | 6.9967 | 12.64 | 2 | 63.5 | 11.0 | 5.0 | 2.1 |
| 1 1 0 | 5.2157 | 16.99 | 2 | 57.1 | 4.9 | 17.6 | 14.2 |
| 0 1 −1 | 4.6133 | 19.22 | 2 | 92.6 | 9.9 | 26.4 | 25.1 |
| 1 −1 1 | 4.5679 | 19.42 | 2 | 75.7 | 6.5 | 37.1 | 48.8 |
| 0 1 2 | 4.4627 | 19.88 | 2 | 153.0 | 25.3 | 37.9 | 48.7 |
| 0 2 1 | 4.3057 | 20.61 | 2 | 292.6 | 86.0 | 44.6 | 62.8 |
| 1 0 2 | 4.2243 | 21.01 | 2 | 108.5 | 11.4 | 16.8 | 8.6 |
| 2 0 1 | 4.1775 | 21.25 | 2 | 325.8 | 100.0 | 58.0 | 100.0 |
| 0 0 2 | 4.0024 | 22.19 | 2 | 308.8 | 82.1 | 43.8 | 52.5 |
| 2 0 0 | 3.9496 | 22.49 | 2 | 125.9 | 13.3 | 30.9 | 25.4 |
| 1 2 1 | 3.8770 | 22.92 | 2 | 148.8 | 17.8 | 27.5 | 19.4 |
| 0 2 2 | 3.7347 | 23.81 | 2 | 109.3 | 8.9 | 23.1 | 12.8 |
| 1 2 2 | 3.6992 | 24.04 | 2 | 167.1 | 20.3 | 17.0 | 6.7 |
| 2 −1 0 | 3.6964 | 24.06 | 2 | 110.5 | 8.9 | 19.3 | 8.7 |
| −1 2 1 | 3.6909 | 24.09 | 2 | 274.8 | 54.8 | 39.6 | 36.6 |
| 2 1 2 | 3.5976 | 24.73 | 2 | 194.1 | 25.9 | 31.8 | 22.4 |
| 1 1 −1 | 3.5782 | 24.86 | 2 | 202.5 | 27.8 | 25.4 | 14.1 |
| 2 −1 1 | 3.5155 | 25.31 | 2 | 224.4 | 32.9 | 19.2 | 7.8 |
| 2 0 2 | 3.4984 | 25.44 | 2 | 149.2 | 14.4 | 16.9 | 6.0 |
| −1 1 2 | 3.4347 | 25.92 | 2 | 217.1 | 29.3 | 36.6 | 27.2 |
| 2 1 0 | 3.3572 | 26.53 | 2 | 202.0 | 24.2 | 16.6 | 5.3 |
| 1 2 0 | 3.3115 | 26.90 | 2 | 157.7 | 14.3 | 27.7 | 14.5 |
| −2 1 1 | 3.2162 | 27.71 | 2 | 189.3 | 19.3 | 14.1 | 3.5 |
| 1 1 3 | 3.1622 | 28.20 | 2 | 197.2 | 20.2 | 27.7 | 13.3 |
| 1 0 −2 | 3.1487 | 28.32 | 2 | 125.4 | 8.1 | 27.7 | 13.2 |
| 2 0 −1 | 3.1292 | 28.50 | 2 | 168.8 | 14.5 | 8.3 | 1.2 |
| 2 2 2 | 3.0641 | 29.12 | 2 | 229.4 | 25.6 | 19.7 | 6.3 |
| 1 −2 1 | 3.0272 | 29.48 | 2 | 205.0 | 19.9 | 17.0 | 4.6 |
| 2 2 1 | 2.9992 | 29.76 | 2 | 140.1 | 9.1 | 18.1 | 5.1 |
| 0 2 −1 | 2.9872 | 29.89 | 2 | 271.2 | 33.8 | 22.5 | 7.8 |
| 1 0 3 | 2.8529 | 31.33 | 2 | 190.1 | 15.0 | 19.9 | 5.6 |
| 0 3 1 | 2.8438 | 31.43 | 2 | 144.0 | 8.5 | 26.9 | 10.2 |
| −2 2 1 | 2.8293 | 31.60 | 2 | 146.9 | 8.8 | 21.2 | 6.2 |
| 2 2 3 | 2.7413 | 32.64 | 2 | 194.4 | 14.4 | 10.3 | 1.4 |
| 2 0 3 | 2.6985 | 33.17 | 2 | 162.0 | 9.6 | 12.8 | 2.1 |
| 2 2 0 | 2.6079 | 34.36 | 2 | 213.6 | 15.5 | 16.3 | 3.2 |
| −2 1 2 | 2.5703 | 34.88 | 2 | 147.4 | 7.1 | 40.8 | 19.3 |
| −1 1 3 | 2.5041 | 35.83 | 2 | 42.5 | 0.6 | 29.9 | 9.9 |
| −2 2 2 | 2.4612 | 36.48 | 2 | 104.6 | 3.3 | 50.5 | 27.3 |
| 2 0 −2 | 2.4158 | 37.19 | 2 | 9.1 | 0.0 | 34.5 | 12.3 |
| 3 2 2 | 2.4112 | 37.26 | 2 | 144.7 | 6.0 | 43.5 | 19.4 |
| 3 1 0 | 2.4060 | 37.34 | 2 | 108.1 | 3.3 | 40.4 | 16.7 |
| 3 −1 2 | 2.3994 | 37.45 | 2 | 68.6 | 1.3 | 62.3 | 39.5 |
| 1 −2 2 | 2.3987 | 37.46 | 2 | 74.0 | 1.5 | 29.0 | 8.6 |
| 1 3 0 | 2.3615 | 38.08 | 2 | 20.1 | 0.1 | 38.8 | 14.8 |
| 2 3 3 | 2.3474 | 38.31 | 2 | 80.3 | 1.7 | 61.6 | 37.1 |
| −3 1 1 | 2.3304 | 38.60 | 2 | 99.9 | 2.6 | 31.3 | 9.4 |
| −2 3 1 | 2.3133 | 38.90 | 2 | 93.5 | 2.3 | 30.8 | 9.0 |
| 3 2 3 | 2.3103 | 38.95 | 2 | 80.8 | 1.7 | 31.9 | 9.7 |
| 3 2 1 | 2.3072 | 39.01 | 2 | 107.8 | 3.0 | 64.3 | 39.1 |
| 2 3 1 | 2.3024 | 39.09 | 2 | 39.8 | 0.4 | 47.2 | 21.0 |
| 2 −2 2 | 2.2840 | 39.42 | 2 | 134.1 | 4.5 | 35.2 | 11.5 |
| 0 2 4 | 2.2314 | 40.39 | 2 | 149.0 | 5.3 | 48.3 | 20.7 |
| 0 1 −3 | 2.2310 | 40.40 | 2 | 46.5 | 0.5 | 40.1 | 14.3 |
| 1 −3 1 | 2.2140 | 40.72 | 2 | 74.2 | 1.3 | 37.1 | 12.0 |
| 0 1 4 | 2.1904 | 41.18 | 2 | 137.7 | 4.3 | 62.5 | 33.5 |
| −3 2 1 | 2.1900 | 41.19 | 2 | 78.7 | 1.4 | 47.5 | 19.3 |
| 1 3 4 | 2.1831 | 41.32 | 2 | 143.8 | 4.7 | 34.5 | 10.2 |
| 0 3 −1 | 2.1778 | 41.43 | 2 | 212.0 | 10.1 | 91.1 | 70.4 |
| −2 3 2 | 2.1693 | 41.60 | 2 | 81.0 | 1.5 | 38.2 | 12.3 |
| 2 2 −1 | 2.1611 | 41.76 | 2 | 25.3 | 0.1 | 50.8 | 21.6 |
| 0 4 2 | 2.1529 | 41.93 | 2 | 79.9 | 1.4 | 73.7 | 45.1 |
| 1 0 4 | 2.1276 | 42.45 | 2 | 80.8 | 1.4 | 54.9 | 24.5 |
| 2 0 4 | 2.1121 | 42.78 | 2 | 202.0 | 8.5 | 57.8 | 26.8 |
| 2 3 4 | 2.1095 | 42.83 | 2 | 35.0 | 0.3 | 33.8 | 9.1 |
| 1 4 2 | 2.1086 | 42.85 | 2 | 240.8 | 12.1 | 55.8 | 24.9 |
| 0 3 4 | 2.0991 | 43.06 | 2 | 175.5 | 6.4 | 44.5 | 15.7 |
| 4 0 1 | 2.0979 | 43.08 | 2 | 229.9 | 10.9 | 75.1 | 44.7 |
| 4 0 2 | 2.0888 | 43.28 | 2 | 89.7 | 1.6 | 63.6 | 31.8 |
| 4 1 2 | 2.0738 | 43.61 | 2 | 126.8 | 3.2 | 43.7 | 14.8 |
| 3 2 4 | 2.0676 | 43.75 | 2 | 31.5 | 0.2 | 62.9 | 30.5 |
| 3 2 0 | 2.0631 | 43.85 | 2 | 117.7 | 2.7 | 49.6 | 18.9 |
| 0 4 3 | 2.0599 | 43.92 | 2 | 118.2 | 2.8 | 41.1 | 13.0 |
| −2 2 3 | 2.0564 | 44.00 | 2 | 53.0 | 0.6 | 58.0 | 25.7 |
| −2 1 3 | 2.0529 | 44.08 | 2 | 173.8 | 5.9 | 39.0 | 11.6 |
| −1 4 2 | 2.0470 | 44.21 | 2 | 276.3 | 14.8 | 91.1 | 62.8 |
| −1 4 1 | 2.0465 | 44.22 | 2 | 135.8 | 3.6 | 35.5 | 9.5 |
| 3 −2 2 | 2.0342 | 44.50 | 2 | 170.1 | 5.5 | 61.9 | 28.7 |
| 4 1 1 | 2.0201 | 44.83 | 2 | 264.7 | 13.2 | 54.3 | 21.8 |
| 1 4 1 | 2.0104 | 45.06 | 2 | 187.9 | 6.6 | 46.7 | 16.0 |
| 0 0 4 | 2.0012 | 45.28 | 2 | 208.8 | 8.0 | 88.8 | 57.3 |
| 4 1 3 | 1.9952 | 45.42 | 2 | 305.1 | 17.0 | 96.8 | 67.7 |
| −1 2 4 | 1.9845 | 45.68 | 2 | 192.0 | 6.7 | 36.0 | 9.3 |
| 1 1 −3 | 1.9825 | 45.73 | 2 | 322.9 | 18.8 | 84.9 | 51.5 |
| 3 0 4 | 1.9632 | 46.21 | 2 | 245.0 | 10.6 | 43.0 | 13.0 |
| 4 −1 2 | 1.9627 | 46.22 | 2 | 215.1 | 8.1 | 46.3 | 15.0 |
| −3 2 2 | 1.9617 | 46.24 | 2 | 123.3 | 2.7 | 66.5 | 31.0 |
| 3 −3 0 | 1.9577 | 46.34 | 2 | 195.0 | 6.6 | 44.9 | 14.1 |
| −3 3 1 | 1.9369 | 46.87 | 2 | 177.2 | 5.3 | 57.1 | 22.3 |
| 1 −2 3 | 1.9256 | 47.16 | 2 | 171.8 | 5.0 | 41.0 | 11.4 |
| −1 4 3 | 1.9253 | 47.17 | 2 | 188.6 | 6.0 | 42.3 | 12.1 |
| 1 −4 0 | 1.9242 | 47.20 | 2 | 252.9 | 10.7 | 51.4 | 17.8 |
| 3 3 4 | 1.9185 | 47.34 | 2 | 131.2 | 2.9 | 45.0 | 13.7 |
| 1 4 4 | 1.9121 | 47.51 | 2 | 257.0 | 10.9 | 42.5 | 12.1 |
| 4 2 3 | 1.9115 | 47.53 | 2 | 126.3 | 2.6 | 46.3 | 14.4 |
| −1 3 4 | 1.9029 | 47.76 | 2 | 206.6 | 7.0 | 62.9 | 26.3 |
| 1 −1 4 | 1.8506 | 49.20 | 2 | 215.6 | 7.1 | 43.7 | 12.1 |
| 2 −3 2 | 1.8342 | 49.66 | 2 | 137.1 | 2.8 | 43.4 | 11.7 |
| 2 3 5 | 1.8283 | 49.84 | 2 | 109.5 | 1.8 | 55.8 | 19.2 |
| 4 1 4 | 1.8224 | 50.01 | 2 | 185.8 | 5.1 | 47.2 | 13.7 |
| 0 3 −2 | 1.8219 | 50.02 | 2 | 182.0 | 4.9 | 67.1 | 27.7 |
| 2 −4 0 | 1.8178 | 50.14 | 2 | 236.7 | 8.2 | 59.4 | 21.6 |
| −3 3 2 | 1.8155 | 50.21 | 2 | 163.4 | 3.9 | 41.9 | 10.7 |
| 1 0 −4 | 1.7945 | 50.84 | 2 | 47.9 | 0.3 | 40.8 | 10.0 |
| 3 2 5 | 1.7912 | 50.94 | 2 | 213.0 | 6.4 | 51.0 | 15.5 |
| 0 3 5 | 1.7573 | 52.00 | 2 | 161.5 | 3.5 | 54.0 | 16.8 |
| 3 4 3 | 1.7524 | 52.15 | 2 | 195.2 | 5.1 | 42.9 | 10.5 |
| 4 3 3 | 1.7411 | 52.52 | 2 | 154.2 | 3.1 | 40.1 | 9.1 |
| 3 3 0 | 1.7386 | 52.60 | 2 | 218.5 | 6.3 | 42.9 | 10.4 |
| 3 1 −2 | 1.7369 | 52.65 | 2 | 184.7 | 4.5 | 49.1 | 13.6 |
| 0 1 5 | 1.7294 | 52.90 | 2 | 138.1 | 2.5 | 41.3 | 9.5 |
| 3 3 5 | 1.7279 | 52.95 | 2 | 203.0 | 5.3 | 57.6 | 18.5 |
| 0 5 2 | 1.7192 | 53.24 | 2 | 122.0 | 1.9 | 45.1 | 11.2 |
| −3 2 3 | 1.7088 | 53.59 | 2 | 148.3 | 2.8 | 40.5 | 9.0 |
| 1 0 5 | 1.6899 | 54.23 | 2 | 204.0 | 5.1 | 56.3 | 17.1 |
| −2 3 4 | 1.6727 | 54.84 | 2 | 77.8 | 0.7 | 40.5 | 8.6 |
| 5 1 2 | 1.6708 | 54.91 | 2 | 118.5 | 1.7 | 47.1 | 11.7 |
| 4 1 −1 | 1.6580 | 55.37 | 2 | 224.7 | 5.9 | 49.5 | 12.8 |
| 0 4 5 | 1.6460 | 55.81 | 2 | 115.1 | 1.5 | 46.0 | 10.9 |
| −3 3 3 | 1.6408 | 56.00 | 2 | 225.3 | 5.8 | 54.2 | 15.0 |
| −1 5 3 | 1.6353 | 56.20 | 2 | 224.2 | 5.7 | 56.7 | 16.3 |
| −4 1 2 | 1.6206 | 56.76 | 2 | 209.7 | 4.8 | 56.6 | 16.0 |
| 4 1 5 | 1.6176 | 56.88 | 2 | 143.2 | 2.2 | 42.4 | 9.0 |
| 2 −3 3 | 1.5882 | 58.03 | 2 | 156.7 | 2.6 | 53.4 | 13.7 |
| 1 −2 4 | 1.5875 | 58.05 | 2 | 206.5 | 4.5 | 44.6 | 9.6 |
| 5 2 2 | 1.5828 | 58.24 | 2 | 168.0 | 2.9 | 52.6 | 13.3 |
| 5 −1 3 | 1.5541 | 59.43 | 2 | 143.9 | 2.1 | 48.2 | 10.8 |
| 3 −3 3 | 1.5226 | 60.78 | 2 | 139.7 | 1.8 | 45.0 | 9.1 |
| 0 2 −4 | 1.5191 | 60.94 | 2 | 115.0 | 1.2 | 51.6 | 11.9 |
| 2 3 −2 | 1.5188 | 60.95 | 2 | 141.0 | 1.9 | 44.5 | 8.9 |
| 4 4 2 | 1.4996 | 61.82 | 2 | 147.7 | 2.0 | 45.7 | 9.2 |
| 1 4 6 | 1.4957 | 61.99 | 2 | 237.2 | 5.1 | 63.3 | 17.5 |
| 0 4 −2 | 1.4936 | 62.09 | 2 | 127.0 | 1.5 | 65.2 | 18.6 |
| 3 5 4 | 1.4935 | 62.10 | 2 | 182.6 | 3.0 | 48.0 | 10.1 |
| 1 0 −5 | 1.4709 | 63.16 | 2 | 184.2 | 2.9 | 63.5 | 17.1 |
| 4 4 5 | 1.4688 | 63.26 | 2 | 143.0 | 1.8 | 51.7 | 11.3 |
| −5 2 1 | 1.4559 | 63.89 | 2 | 44.8 | 0.2 | 47.3 | 9.4 |
| −3 5 1 | 1.4377 | 64.79 | 2 | 166.9 | 2.3 | 48.5 | 9.7 |
| 2 1 −4 | 1.4341 | 64.97 | 2 | 108.5 | 1.0 | 47.0 | 9.0 |
| −3 5 2 | 1.4263 | 65.38 | 2 | 212.8 | 3.6 | 50.7 | 10.4 |
| 3 0 6 | 1.4081 | 66.33 | 2 | 286.2 | 6.4 | 92.2 | 33.7 |
| 6 0 2 | 1.4073 | 66.37 | 2 | 196.4 | 3.0 | 82.3 | 26.8 |
| 0 5 −1 | 1.4010 | 66.71 | 2 | 167.0 | 2.2 | 68.8 | 18.6 |
| 0 5 6 | 1.3520 | 69.47 | 2 | 157.0 | 1.7 | 64.8 | 15.7 |
| 4 0 6 | 1.3492 | 69.63 | 2 | 13.8 | 0.0 | 52.3 | 10.2 |
| −1 4 6 | 1.3479 | 69.70 | 2 | 80.8 | 0.5 | 76.6 | 21.7 |

### Limits

As a test, six supercells were drawn from the harmonic phonons' own distribution of displacements, with zero-point motion. This is the rms force that the harmonic constants miss in them, as a share of the whole, at the first of 100, 300 and 600 K where it passes 40%. The test's supercell is smaller than the phonons', and has harmonic constants of its own. A large share need not shift an element's mean frequency much.

| T (K) | All atoms of S7 | F | Ge | Sb | Bi |
| --- | --- | --- | --- | --- | --- |
| 600 | 48% | 51% | 40% | 40% | 52% |

Texture, absorption, anomalous scattering and diffuse scattering are left out. With the force constants interpolated between the supercell's own wave vectors, S7 has imaginary modes down to 0.14i THz, which are left out of any sum that meets them. At q = (−1/16, 1/16, 1/16) in the conventional cell's reciprocal axes, interpolation gives 0.14i THz, and a supercell that holds that wave vector gives 0.20 THz. So that mode is an artefact of the interpolation. In S7 48% of the rms force at 600 K isn't harmonic, so its values at that temperature and above are rough. No separate long-range electric term is added to the phonons, so the splitting of longitudinal from transverse optical modes is missing at Γ and rough near it.

## Local structure and the atoms' vibrations of polymorph S7

The phonons here are calculated in the learned interatomic potential that was used for the structure search.

Total scattering and X-ray absorption fine structure see distances between atoms, blurred by vibration. Neighbours tend to move together, so the blur is less than their separate motions would give. For two atoms joined by the unit vector d, the mean square relative displacement is σ² = d·U₁·d + d·U₂·d − 2⟨(d·u₁)(d·u₂)⟩, where U is an atom's own mean square displacement and the last term is summed over all the phonons with their phases.

### Polymorph S7

The phonons are the learned potential's, from a supercell of 2840 atoms and a mesh of 8×8×8 wave vectors. Distances are those of its static structure, with no thermal expansion.

#### Near contacts

Each row is a set of contacts that symmetry makes equal, in the first shell of its two elements. Two elements are listed if their shortest distance is within 1.25 times the larger of their nearest-neighbour distances. A shell ends at the widest gap in their distances that begins within 1.35 times the shortest. σ² is in Å². The last column is the share of the two atoms' separate motion at 300 K that their moving together removes.

| Pair | Length (Å) | In the primitive cell | σ² at 20 K | σ² at 100 K | σ² at 200 K | σ² at 300 K | σ² at 450 K | σ² at 600 K | Correlation |
| --- | --- | --- | --- | --- | --- | --- | --- | --- | --- |
| Ge–F | 1.692 | 1 | 0.0015 | 0.0015 | 0.0015 | 0.0016 | 0.0018 | 0.0021 | 95% |
| Ge–F | 1.717 | 1 | 0.0016 | 0.0016 | 0.0016 | 0.0017 | 0.0020 | 0.0024 | 93% |
| Ge–F | 1.728 | 1 | 0.0017 | 0.0017 | 0.0017 | 0.0018 | 0.0021 | 0.0026 | 94% |
| Ge–F | 1.777 | 1 | 0.0020 | 0.0020 | 0.0021 | 0.0024 | 0.0030 | 0.0037 | 90% |
| Ge–F | 1.790 | 1 | 0.0020 | 0.0021 | 0.0023 | 0.0026 | 0.0033 | 0.0040 | 89% |
| Ge–F | 1.792 | 1 | 0.0021 | 0.0021 | 0.0022 | 0.0026 | 0.0032 | 0.0039 | 90% |
| Ge–F | 1.801 | 1 | 0.0021 | 0.0022 | 0.0025 | 0.0029 | 0.0037 | 0.0046 | 90% |
| Ge–F | 1.815 | 1 | 0.0023 | 0.0023 | 0.0026 | 0.0030 | 0.0039 | 0.0049 | 87% |
| Ge–F | 1.824 | 1 | 0.0023 | 0.0024 | 0.0027 | 0.0032 | 0.0041 | 0.0052 | 90% |
| Ge–F | 1.849 | 1 | 0.0024 | 0.0025 | 0.0029 | 0.0035 | 0.0045 | 0.0057 | 87% |
| Ge–F | 1.854 | 1 | 0.0025 | 0.0026 | 0.0029 | 0.0035 | 0.0047 | 0.0059 | 86% |
| Ge–F | 1.912 | 1 | 0.0028 | 0.0030 | 0.0037 | 0.0047 | 0.0064 | 0.0082 | 83% |
| Sb–F | 1.831 | 1 | 0.0014 | 0.0014 | 0.0014 | 0.0015 | 0.0017 | 0.0020 | 94% |
| Sb–F | 1.832 | 1 | 0.0014 | 0.0014 | 0.0014 | 0.0015 | 0.0018 | 0.0021 | 96% |
| Sb–F | 1.835 | 1 | 0.0014 | 0.0014 | 0.0015 | 0.0015 | 0.0018 | 0.0021 | 96% |
| Sb–F | 1.836 | 1 | 0.0014 | 0.0014 | 0.0015 | 0.0015 | 0.0018 | 0.0021 | 96% |
| Sb–F | 1.852 | 1 | 0.0015 | 0.0015 | 0.0015 | 0.0017 | 0.0019 | 0.0023 | 95% |
| Sb–F | 1.867 | 1 | 0.0016 | 0.0017 | 0.0018 | 0.0019 | 0.0024 | 0.0029 | 95% |
| Sb–F | 1.872 | 1 | 0.0016 | 0.0016 | 0.0017 | 0.0018 | 0.0022 | 0.0026 | 92% |
| Sb–F | 1.880 | 1 | 0.0017 | 0.0017 | 0.0017 | 0.0019 | 0.0023 | 0.0028 | 92% |
| Sb–F | 1.886 | 1 | 0.0017 | 0.0017 | 0.0018 | 0.0020 | 0.0024 | 0.0029 | 91% |
| Sb–F | 1.895 | 1 | 0.0017 | 0.0017 | 0.0018 | 0.0020 | 0.0025 | 0.0030 | 91% |
| Sb–F | 1.897 | 1 | 0.0018 | 0.0018 | 0.0020 | 0.0023 | 0.0028 | 0.0035 | 91% |
| Sb–F | 1.898 | 1 | 0.0018 | 0.0018 | 0.0019 | 0.0021 | 0.0026 | 0.0032 | 91% |
| Sb–F | 1.908 | 1 | 0.0018 | 0.0019 | 0.0020 | 0.0023 | 0.0028 | 0.0035 | 90% |
| Sb–F | 1.920 | 1 | 0.0019 | 0.0019 | 0.0020 | 0.0023 | 0.0028 | 0.0035 | 91% |
| Sb–F | 1.924 | 1 | 0.0019 | 0.0020 | 0.0021 | 0.0025 | 0.0031 | 0.0039 | 90% |
| Sb–F | 1.924 | 1 | 0.0019 | 0.0020 | 0.0021 | 0.0024 | 0.0030 | 0.0037 | 90% |
| Sb–F | 1.929 | 1 | 0.0019 | 0.0020 | 0.0021 | 0.0024 | 0.0030 | 0.0038 | 93% |
| Sb–F | 1.939 | 1 | 0.0020 | 0.0020 | 0.0021 | 0.0024 | 0.0031 | 0.0038 | 89% |
| Bi–F | 2.180 | 1 | 0.0029 | 0.0032 | 0.0042 | 0.0056 | 0.0078 | 0.0100 | 76% |
| Bi–F | 2.185 | 1 | 0.0029 | 0.0031 | 0.0039 | 0.0051 | 0.0070 | 0.0090 | 81% |
| Bi–F | 2.199 | 1 | 0.0030 | 0.0035 | 0.0048 | 0.0063 | 0.0089 | 0.0115 | 76% |
| Bi–F | 2.202 | 1 | 0.0030 | 0.0034 | 0.0046 | 0.0061 | 0.0085 | 0.0111 | 77% |
| Bi–F | 2.205 | 1 | 0.0030 | 0.0033 | 0.0042 | 0.0055 | 0.0077 | 0.0099 | 78% |
| Bi–F | 2.207 | 1 | 0.0030 | 0.0035 | 0.0047 | 0.0063 | 0.0088 | 0.0115 | 74% |
| Bi–F | 2.265 | 1 | 0.0032 | 0.0037 | 0.0051 | 0.0069 | 0.0097 | 0.0127 | 70% |
| Bi–F | 2.312 | 1 | 0.0032 | 0.0040 | 0.0059 | 0.0081 | 0.0115 | 0.0151 | 68% |
| Bi–F | 2.339 | 1 | 0.0028 | 0.0037 | 0.0056 | 0.0076 | 0.0108 | 0.0142 | 70% |
| Bi–F | 2.343 | 1 | 0.0033 | 0.0040 | 0.0057 | 0.0078 | 0.0111 | 0.0145 | 72% |
| Bi–F | 2.349 | 1 | 0.0039 | 0.0047 | 0.0069 | 0.0095 | 0.0136 | 0.0178 | 64% |
| Bi–F | 2.385 | 1 | 0.0038 | 0.0050 | 0.0075 | 0.0104 | 0.0150 | 0.0197 | 71% |
| Bi–F | 2.389 | 1 | 0.0036 | 0.0055 | 0.0088 | 0.0125 | 0.0181 | 0.0239 | 56% |
| Bi–F | 2.393 | 1 | 0.0035 | 0.0050 | 0.0079 | 0.0110 | 0.0160 | 0.0210 | 68% |
| Bi–F | 2.405 | 1 | 0.0031 | 0.0041 | 0.0061 | 0.0084 | 0.0120 | 0.0157 | 59% |
| Bi–F | 2.434 | 1 | 0.0035 | 0.0056 | 0.0092 | 0.0131 | 0.0190 | 0.0251 | 54% |
| Bi–F | 2.453 | 1 | 0.0051 | 0.0073 | 0.0119 | 0.0169 | 0.0248 | 0.0328 | 59% |
| Bi–F | 2.504 | 1 | 0.0049 | 0.0070 | 0.0112 | 0.0160 | 0.0233 | 0.0308 | 43% |
| Bi–F | 2.510 | 1 | 0.0040 | 0.0064 | 0.0106 | 0.0152 | 0.0222 | 0.0293 | 48% |
| Bi–F | 2.527 | 1 | 0.0043 | 0.0072 | 0.0122 | 0.0175 | 0.0257 | 0.0340 | 36% |
| Bi–F | 2.579 | 1 | 0.0035 | 0.0059 | 0.0098 | 0.0140 | 0.0205 | 0.0270 | 41% |
| Bi–F | 2.582 | 1 | 0.0042 | 0.0071 | 0.0121 | 0.0174 | 0.0256 | 0.0338 | 37% |
| Bi–F | 2.622 | 1 | 0.0054 | 0.0113 | 0.0203 | 0.0297 | 0.0439 | 0.0583 | 21% |
| Bi–F | 2.672 | 1 | 0.0037 | 0.0063 | 0.0106 | 0.0152 | 0.0223 | 0.0294 | 37% |
| Bi–F | 2.723 | 1 | 0.0040 | 0.0078 | 0.0138 | 0.0199 | 0.0293 | 0.0388 | 19% |
| Bi–F | 2.943 | 1 | 0.0081 | 0.0214 | 0.0402 | 0.0595 | 0.0886 | 0.1179 | −18% |

Where a shell is narrow, a measurement sees its thermal σ² and the static variance of its lengths added together. By kind, and split at any gap of over 0.2 Å, these are:

| Pair | Contacts in the primitive cell | Mean length (Å) | Static variance (Å²) | Thermal σ² at 20 K (Å²) | At 300 K | Range of lengths (Å) | Range of σ² at 300 K |
| --- | --- | --- | --- | --- | --- | --- | --- |
| Ge–F | 12 | 1.796 | 0.0036 | 0.0021 | 0.0028 | 1.692 to 1.912 | 0.0016 to 0.0047 |
| Sb–F | 18 | 1.885 | 0.0012 | 0.0017 | 0.0020 | 1.831 to 1.939 | 0.0015 to 0.0025 |
| Bi–F from 2.18 Å | 25 | 2.399 | 0.0248 | 0.0036 | 0.0117 | 2.180 to 2.723 | 0.0051 to 0.0297 |
| Bi–F from 2.94 Å | 1 | 2.943 | 0.0000 | 0.0081 | 0.0595 | 2.943 to 2.943 | 0.0595 to 0.0595 |

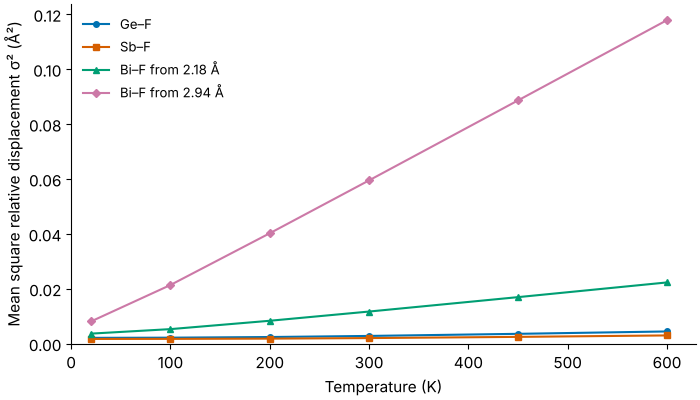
The mean σ² of each kind of near contact in S7. A stiff bond has a small value that rises slowly.

#### Pair distribution

Every pair within 13.5 Å adds a Gaussian of variance σ² at its distance. With ρᵢⱼ(r) the pairs of two elements per Å and per atom, each counted from both of its atoms, ρ the atoms per Å³ and w an element's weight, G(r) = Σ wᵢ·wⱼ·ρᵢⱼ(r)/(⟨w⟩²·r) − 4πr·ρ. Here ρ = 1/14.389. For X-rays w is taken as the atomic number, and for neutrons it is the natural element's scattering length in pymatgen's table. At 300 K, in 1/Å²:

| r (Å) | X-rays | neutrons |
| --- | --- | --- |
| 1.20 | −1.05 | −1.05 |
| 1.30 | −1.14 | −1.14 |
| 1.40 | −1.22 | −1.22 |
| 1.50 | −1.31 | −1.31 |
| 1.60 | −1.37 | −1.36 |
| 1.70 | −0.64 | −0.15 |
| 1.80 | 1.39 | 1.63 |
| 1.90 | 2.74 | 1.79 |
| 2.00 | −1.04 | −1.21 |
| 2.10 | −1.02 | −1.31 |
| 2.20 | 0.22 | −0.53 |
| 2.30 | 0.33 | −0.30 |
| 2.40 | 0.30 | 0.45 |
| 2.50 | 0.16 | 1.87 |
| 2.60 | −0.02 | 3.02 |
| 2.70 | −0.55 | 2.51 |
| 2.80 | −1.28 | 0.94 |
| 2.90 | −1.81 | −0.30 |
| 3.00 | −2.08 | −0.90 |
| 3.10 | −2.19 | −1.19 |
| 3.20 | −2.17 | −1.36 |
| 3.30 | −1.56 | −1.33 |
| 3.40 | −1.00 | −1.22 |
| 3.50 | −1.46 | −1.11 |
| 3.60 | −1.40 | −0.77 |
| 3.70 | −1.28 | −0.58 |
| 3.80 | −0.80 | −0.47 |
| 3.90 | −0.16 | −0.66 |
| 4.00 | 0.09 | −0.66 |
| 4.10 | 1.57 | −0.23 |
| 4.20 | 5.20 | 0.54 |
| 4.30 | 5.86 | 0.86 |
| 4.40 | 3.99 | 0.82 |
| 4.50 | 1.76 | 0.76 |
| 4.60 | 0.71 | 0.87 |
| 4.70 | 0.28 | 0.99 |
| 4.80 | 0.07 | 0.97 |
| 4.90 | −0.06 | 0.84 |
| 5.00 | −0.24 | 0.66 |
| 5.10 | −0.48 | 0.46 |
| 5.20 | −0.80 | 0.19 |
| 5.30 | −1.22 | −0.19 |
| 5.40 | −1.46 | −0.53 |
| 5.50 | −1.36 | −0.66 |
| 5.60 | −1.15 | −0.62 |
| 5.70 | −1.12 | −0.62 |
| 5.80 | −0.98 | −0.57 |
| 5.90 | −0.41 | −0.37 |
| 6.00 | 0.23 | −0.10 |
| 6.10 | 0.63 | 0.14 |
| 6.20 | 1.07 | 0.29 |
| 6.30 | 1.34 | 0.28 |
| 6.40 | 0.87 | 0.10 |
| 6.50 | 0.00 | −0.09 |
| 6.60 | −0.62 | −0.14 |
| 6.70 | −0.84 | −0.08 |
| 6.80 | −0.73 | 0.00 |
| 6.90 | −0.48 | 0.07 |
| 7.00 | −0.34 | 0.14 |
| 7.10 | −0.32 | 0.20 |
| 7.20 | −0.54 | 0.18 |
| 7.30 | −1.02 | 0.03 |
| 7.40 | −1.31 | −0.16 |
| 7.50 | −1.33 | −0.34 |
| 7.60 | −1.37 | −0.54 |
| 7.70 | −1.50 | −0.76 |
| 7.80 | −1.46 | −0.88 |
| 7.90 | −0.98 | −0.80 |
| 8.00 | −0.21 | −0.52 |

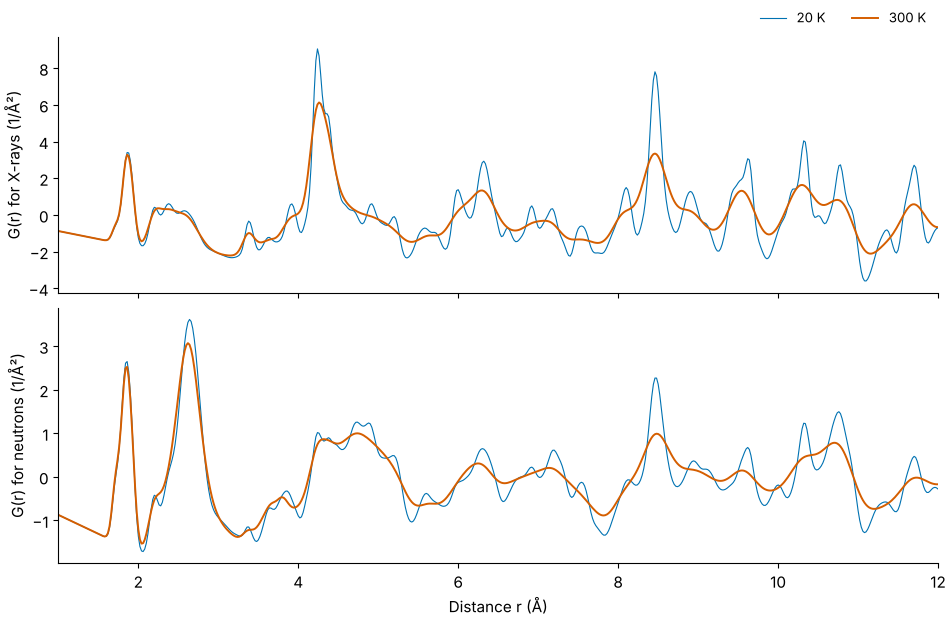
The reduced pair distribution function of S7 at 20 and 300 K, weighted for X-rays and for neutrons. The peaks' widths come from harmonic vibration alone, with no instrument's blur.

#### Kinetic energies and isotopes

An atom's kinetic energy K is half of its share of every mode's energy, and its mean force constant is its mass times its mean square angular frequency. K exceeds the classical 3kT/2 by an amount that, when hot, goes as the force constant over the mass, so among one element's sites the stiffest draws the heavy isotopes most. Modes too soft to count elsewhere are given their classical energy here. For a nominal isotope one unit heavier than the element's mean mass m, whether or not it has one, ln β = (K/kT − 3/2)/(m + 1), to first order in the mass. For the first site below at 300 K that is (44.636/25.852 − 1.5)/(19.00 + 1) = 11.33×10⁻³. Between two phases at equilibrium the difference of their 1000 ln β is the vibrational part of the fractionation, per thousand. In the heaviest elements the nucleus's size matters more.

| Element | Atoms | Nearest neighbour (Å) | K at 20 K (meV) | K at 300 K | K at 600 K | Force constant (N/m) | 1000 ln β at 300 K | At 600 K |
| --- | --- | --- | --- | --- | --- | --- | --- | --- |
| F | 1 | 2.199 | 24.242 | 44.636 | 80.609 | 93 | 11.33 | 2.95 |
| F | 1 | 1.831 | 30.866 | 50.328 | 83.986 | 202 | 22.34 | 6.22 |
| F | 1 | 1.920 | 28.229 | 47.631 | 82.308 | 147 | 17.12 | 4.60 |
| F | 1 | 1.836 | 31.361 | 50.355 | 83.970 | 201 | 22.39 | 6.20 |
| F | 1 | 1.692 | 31.972 | 50.789 | 84.272 | 212 | 23.23 | 6.49 |
| F | 1 | 1.854 | 32.431 | 48.539 | 82.703 | 158 | 18.88 | 4.98 |
| F | 1 | 1.880 | 29.433 | 48.483 | 82.815 | 163 | 18.77 | 5.09 |
| F | 1 | 1.908 | 30.058 | 48.062 | 82.519 | 153 | 17.96 | 4.80 |
| F | 1 | 1.835 | 32.153 | 50.571 | 84.084 | 205 | 22.81 | 6.31 |
| F | 1 | 1.824 | 32.211 | 48.740 | 82.838 | 163 | 19.27 | 5.11 |
| F | 1 | 2.180 | 25.639 | 45.221 | 80.917 | 103 | 12.46 | 3.25 |
| F | 1 | 1.924 | 30.152 | 47.936 | 82.430 | 150 | 17.71 | 4.71 |
| F | 1 | 1.895 | 28.035 | 47.782 | 82.413 | 151 | 17.42 | 4.70 |
| F | 1 | 1.728 | 32.092 | 50.008 | 83.702 | 192 | 21.72 | 5.94 |
| F | 1 | 1.872 | 30.507 | 48.998 | 83.111 | 173 | 19.77 | 5.37 |
| F | 1 | 1.886 | 30.861 | 48.905 | 83.026 | 170 | 19.59 | 5.29 |
| F | 1 | 1.897 | 29.832 | 48.180 | 82.600 | 156 | 18.19 | 4.88 |
| F | 1 | 1.924 | 28.284 | 47.266 | 82.080 | 140 | 16.42 | 4.38 |
| F | 1 | 1.849 | 32.700 | 49.316 | 83.187 | 174 | 20.38 | 5.45 |
| F | 1 | 1.790 | 31.242 | 48.650 | 82.833 | 163 | 19.10 | 5.10 |
| F | 1 | 1.832 | 31.460 | 50.575 | 84.116 | 206 | 22.82 | 6.34 |
| F | 1 | 1.801 | 30.945 | 48.349 | 82.650 | 157 | 18.51 | 4.93 |
| F | 1 | 1.867 | 31.303 | 49.342 | 83.295 | 178 | 20.43 | 5.55 |
| F | 1 | 1.939 | 29.416 | 47.610 | 82.243 | 144 | 17.08 | 4.53 |
| F | 1 | 1.815 | 30.071 | 47.920 | 82.422 | 150 | 17.68 | 4.71 |
| F | 1 | 2.185 | 24.664 | 44.681 | 80.626 | 94 | 11.42 | 2.97 |
| F | 1 | 1.717 | 31.475 | 50.047 | 83.763 | 194 | 21.80 | 6.00 |
| F | 1 | 1.929 | 28.520 | 47.437 | 82.173 | 142 | 16.75 | 4.47 |
| F | 1 | 1.777 | 29.880 | 48.275 | 82.659 | 158 | 18.37 | 4.94 |
| F | 1 | 1.852 | 30.937 | 49.821 | 83.626 | 190 | 21.36 | 5.87 |
| F | 1 | 1.792 | 29.881 | 48.078 | 82.527 | 154 | 17.99 | 4.81 |
| F | 1 | 1.898 | 30.629 | 48.442 | 82.740 | 160 | 18.69 | 5.01 |
| Ge | 1 | 1.717 | 29.627 | 48.570 | 82.850 | 628 | 5.14 | 1.39 |
| Ge | 1 | 1.692 | 28.974 | 48.543 | 82.885 | 635 | 5.13 | 1.40 |
| Sb | 1 | 1.832 | 23.536 | 46.548 | 81.809 | 851 | 2.45 | 0.67 |
| Sb | 1 | 1.831 | 23.945 | 46.580 | 81.816 | 851 | 2.46 | 0.67 |
| Sb | 1 | 1.835 | 23.721 | 46.483 | 81.766 | 842 | 2.43 | 0.66 |
| Bi | 1 | 2.185 | 10.066 | 39.996 | 78.177 | 207 | 0.22 | 0.06 |
| Bi | 1 | 2.180 | 10.068 | 40.019 | 78.190 | 212 | 0.23 | 0.06 |
| Bi | 1 | 2.199 | 9.120 | 39.803 | 78.079 | 175 | 0.19 | 0.05 |

### Limits

As a test, six supercells were drawn from the harmonic phonons' own distribution of displacements, with zero-point motion. This is the rms force that the harmonic constants miss in them, as a share of the whole, at the first of 100, 300 and 600 K where it passes 40%. The test's supercell is smaller than the phonons', and has harmonic constants of its own. A large share need not shift an element's mean frequency much.

| T (K) | All atoms of S7 | F | Ge | Sb | Bi |
| --- | --- | --- | --- | --- | --- |
| 600 | 48% | 51% | 40% | 40% | 52% |

The motion is harmonic, so the peaks are symmetric. These values have no error bar of their own. With the force constants interpolated between the supercell's own wave vectors, S7 has imaginary modes down to 0.14i THz, which are left out of any sum that meets them. At q = (−1/16, 1/16, 1/16) in the conventional cell's reciprocal axes, interpolation gives 0.14i THz, and a supercell that holds that wave vector gives 0.20 THz. So that mode is an artefact of the interpolation. In S7 48% of the rms force at 600 K isn't harmonic, so its values at that temperature and above are rough. No separate long-range electric term is added to the phonons, so the splitting of longitudinal from transverse optical modes is missing at Γ and rough near it.
